# Simulated properties of Y2Si3Se3F30, polymorph F1

The nominal charges in Y2Si3Se3F30 are Y +3, Si +4, Se +4 and F -1. A structure search gave the polymorphs and their orderings their names. “The learned potential” is the interatomic potential of that search. Our DFT code, like VASP, is a plane-wave DFT code. These logs supplement a report on the compound, whose other calculations supply the inputs that aren't derived here.

F1-SQS, a special quasirandom structure of polymorph F1, as relaxed in r²SCAN+rVV10 with no U, in fractional coordinates:
P1; a 6.247, b 7.609, c 11.480, α 86.0, β 85.3, γ 79.8
Y 0.451 0.186 0.970
Y 0.024 0.540 0.056
Si 0.298 0.781 0.334
Si 0.908 0.060 0.093
Si 0.567 0.664 0.922
Se 0.129 0.770 0.713
Se 0.365 0.249 0.628
Se 0.953 0.306 0.362
F 0.530 0.065 0.578
F 0.131 0.008 0.728
F 0.555 0.383 0.612
F 0.841 0.654 0.884
F 0.889 0.463 0.462
F 0.348 0.974 0.340
F 0.300 0.790 0.592
F 0.495 0.170 0.775
F 0.833 0.096 0.953
F 0.972 0.035 0.231
F 0.508 0.700 0.783
F 0.880 0.286 0.099
F 0.488 0.646 0.387
F 0.078 0.761 0.404
F 0.305 0.311 0.480
F 0.288 0.732 0.204
F 0.893 0.832 0.646
F 0.131 0.541 0.668
F 0.310 0.359 0.113
F 0.693 0.307 0.331
F 0.939 0.522 0.248
F 0.935 0.140 0.473
F 0.538 0.886 0.939
F 0.931 0.837 0.083
F 0.163 0.367 0.912
F 0.594 0.438 0.909
F 0.637 0.074 0.133
F 0.173 0.047 0.044
F 0.641 0.619 0.061
F 0.298 0.674 0.966
Y has 8 F at 2.18–2.39 Å; Si has 4 or 6 F at 1.56–1.72 Å; Se has 4 F at 1.69–2.02 Å.
By those neighbours, the Y polyhedra share edges with one another and form isolated groups; no two Si share an anion; no two Se share an anion. All the bonds between cations and anions together form isolated groups and sheets.

F1-1, one ordering of polymorph F1, as relaxed in r²SCAN+rVV10 with no U, in fractional coordinates:
P1; a 6.241, b 7.607, c 11.556, α 85.2, β 85.3, γ 79.9
Y 0.450 0.190 0.971
Y 0.024 0.543 0.056
Si 0.302 0.781 0.334
Si 0.907 0.061 0.094
Si 0.565 0.669 0.922
Se 0.129 0.764 0.712
Se 0.363 0.246 0.629
Se 0.952 0.303 0.360
F 0.531 0.062 0.583
F 0.128 0.002 0.726
F 0.552 0.382 0.610
F 0.840 0.659 0.885
F 0.892 0.457 0.460
F 0.347 0.976 0.341
F 0.300 0.788 0.591
F 0.491 0.174 0.777
F 0.833 0.102 0.954
F 0.969 0.032 0.231
F 0.506 0.707 0.785
F 0.880 0.287 0.101
F 0.494 0.648 0.388
F 0.082 0.756 0.403
F 0.304 0.304 0.480
F 0.295 0.736 0.205
F 0.893 0.825 0.644
F 0.131 0.536 0.666
F 0.311 0.360 0.113
F 0.691 0.309 0.329
F 0.943 0.522 0.247
F 0.929 0.134 0.469
F 0.538 0.890 0.939
F 0.930 0.838 0.083
F 0.161 0.372 0.913
F 0.592 0.443 0.910
F 0.636 0.074 0.133
F 0.172 0.050 0.046
F 0.641 0.620 0.060
F 0.297 0.678 0.967
Y has 8 F at 2.18–2.39 Å; Si has 4 or 6 F at 1.56–1.72 Å; Se has 4 F at 1.69–2.02 Å.
By those neighbours, the Y polyhedra share edges with one another and form isolated groups; no two Si share an anion; no two Se share an anion. All the bonds between cations and anions together form isolated groups and sheets.

A calculation below may use another cell or other axes, or relax the structure again.

## Charges and bonding of Y2Si3Se3F30 in polymorph F1

Values are for ordering F1-1 (P1) alone. It stands for 100% of this polymorph's weight at 300 K, which includes any orderings that have no DFT of their own.

Bader's analysis divides space at the surfaces across which the electron density has no gradient, so that each nucleus has a basin. The basins were found in the density of all electrons, rebuilt from the projector-augmented waves, with the weights of Yu and Trinkle in critic2. The smooth valence density was then added up in them, since a grid can't resolve the cusps at the nuclei.

The cell has 38 atoms, and these vectors in Å, which fix the axes x, y and z and all fractional coordinates: a₁ = (6.2409, -0.0101, -0.0266); a₂ = (1.3475, 7.4864, -0.0815); a₃ = (0.9880, 0.9247, 11.4760). The density is that of r²SCAN+rVV10 in VASP at 600 eV, on a 4×3×2 mesh of k-points, and is tabulated on a grid of 108×128×200 points.

```
       N       E                     dE             d eps       ncg     rms          rms(c)
DAV:   1    -0.307328593562E+03   -0.30733E+03   -0.62859E+00  6368   0.183E+01    0.438E+00
DAV:   2    -0.307225663808E+03    0.10293E+00   -0.82686E-01  7000   0.654E+00    0.315E+00
DAV:   3    -0.307214644268E+03    0.11020E-01   -0.94985E-02  6968   0.161E+00    0.143E+00
DAV:   4    -0.307212307366E+03    0.23369E-02   -0.17535E-02  7000   0.105E+00    0.520E-01
DAV:   5    -0.307209858834E+03    0.24485E-02   -0.38388E-03  7152   0.506E-01    0.145E-01
DAV:   6    -0.307209465496E+03    0.39334E-03   -0.23759E-03  7216   0.297E-01    0.114E-01
DAV:   7    -0.307209158864E+03    0.30663E-03   -0.48932E-04  8128   0.259E-01    0.406E-02
DAV:   8    -0.307209166722E+03   -0.78585E-05   -0.56123E-04  6936   0.143E-01    0.375E-02
DAV:   9    -0.307209140223E+03    0.26500E-04   -0.39883E-05  4960   0.675E-02    0.267E-02
DAV:  10    -0.307209148161E+03   -0.79380E-05   -0.57291E-05  5488   0.587E-02
   1 F= -.30720915E+03 E0= -.30720915E+03  d E =-.142836E-28
```

This is critic2's table, with the atoms in order of atomic number. Volumes are in bohr³, each of 0.14818 Å³. The last column has the valence electrons in each basin, and the columns cp, ncp and mult, which label the sites, aren't used. Nor are Pop and Lap, the sums of the whole density and its Laplacian, which the cusps spoil.

```
* Integrated atomic properties
# Integrable properties 1 to 4
# Id   cp   ncp   Name  Z   mult     Volume            Pop             Lap          electrons
  1    1    1      F    9   --   1.08917958E+02  9.54010637E+00  2.30451105E-02  7.55509721E+00
  2    2    2      F    9   --   1.25481645E+02  9.68254148E+00 -7.92166711E-01  7.64478070E+00
  3    3    3      F    9   --   1.18595671E+02  9.59728077E+00 -1.98138028E-02  7.56014706E+00
  4    4    4      F    9   --   9.33220363E+01  9.83032909E+00  1.67266303E-01  7.83982349E+00
  5    5    5      F    9   --   1.05001414E+02  9.54607990E+00  1.62891716E-01  7.55567922E+00
  6    6    6      F    9   --   1.29059128E+02  9.83915786E+00 -9.72823752E-01  7.82842715E+00
  7    7    7      F    9   --   9.94331103E+01  9.57488290E+00 -2.08071292E-01  7.57692175E+00
  8    8    8      F    9   --   1.08991223E+02  9.68266612E+00  2.86632343E-01  7.69697462E+00
  9    9    9      F    9   --   1.02312535E+02  9.95153651E+00 -1.62188303E-01  7.83737917E+00
  10   10   10     F    9   --   9.79502915E+01  9.84547067E+00 -4.03277126E-03  7.83367690E+00
  11   11   11     F    9   --   1.06459643E+02  9.80769901E+00 -7.20057616E-02  7.82596725E+00
  12   12   12     F    9   --   8.24559618E+01  9.93459281E+00 -6.23116977E-01  7.84598261E+00
  13   13   13     F    9   --   1.30881678E+02  9.81681880E+00  5.60879507E-02  7.82160880E+00
  14   14   14     F    9   --   1.20330134E+02  9.81962377E+00 -4.41462750E-01  7.82311222E+00
  15   15   15     F    9   --   1.04348076E+02  9.73321352E+00 -3.45791018E-02  7.62812936E+00
  16   16   16     F    9   --   1.08695349E+02  9.90054134E+00 -1.38256006E-01  7.83575287E+00
  17   17   17     F    9   --   1.17534911E+02  9.54352513E+00 -6.31409157E-02  7.55924541E+00
  18   18   18     F    9   --   1.15597031E+02  9.62885646E+00  3.77206457E-01  7.64700853E+00
  19   19   19     F    9   --   1.11190189E+02  9.75251998E+00 -4.52538520E-02  7.78433653E+00
  20   20   20     F    9   --   1.07777004E+02  9.53144617E+00  1.08173584E+00  7.55547071E+00
  21   21   21     F    9   --   1.03497043E+02  9.69910046E+00  7.88481777E-01  7.70784863E+00
  22   22   22     F    9   --   1.12751108E+02  9.60933402E+00  1.79258732E-01  7.59858296E+00
  23   23   23     F    9   --   9.00461067E+01  9.97132585E+00 -3.98842633E-02  7.84112875E+00
  24   24   24     F    9   --   8.89665607E+01  9.80389620E+00  3.64889262E-01  7.83846692E+00
  25   25   25     F    9   --   1.06052860E+02  9.74402585E+00 -1.26333624E-01  7.78734799E+00
  26   26   26     F    9   --   9.88413016E+01  9.88952621E+00  2.82705577E-01  7.84155669E+00
  27   27   27     F    9   --   1.01697586E+02  9.79183459E+00  3.35599796E-01  7.83179178E+00
  28   28   28     F    9   --   9.08711493E+01  9.81635292E+00  2.52543998E-01  7.83875391E+00
  29   29   29     F    9   --   9.24277689E+01  9.82783177E+00 -5.18378858E-02  7.83475121E+00
  30   30   30     F    9   --   8.61714344E+01  9.85110382E+00  3.12474108E-01  7.84369152E+00
  31   31   31     Si   14  --   1.89611977E+01  1.06652218E+01  8.55478502E-01  6.96080927E-01
  32   32   32     Si   14  --   1.58178186E+01  1.06267326E+01 -1.09833914E+00  6.47524948E-01
  33   33   33     Si   14  --   1.59133376E+01  1.04688989E+01 -5.07246892E-01  6.48092682E-01
  34   34   34     Se   34  --   7.98093544E+01  3.18786074E+01  5.16707882E-01  3.56157987E+00
  35   35   35     Se   34  --   8.54720828E+01  3.03094393E+01  5.43867970E-02  3.54497383E+00
  36   36   36     Se   34  --   8.41009432E+01  3.29444877E+01 -6.14051742E-01  3.55475271E+00
  37   37   37     Y    39  --   7.93792485E+01  3.53678582E+01 -5.04869088E-02  8.56171416E+00
  38   38   38     Y    39  --   7.85941775E+01  3.51062330E+01 -3.22996998E-02  8.56583961E+00
------------------------------------------------------------------------------------------------
  Sum                            3.62370607E+03  4.89930699E+02 -1.78557863E-12  2.62000001E+02
```

critic2 took 16.3 s, reading the grids included, with 16 threads (Intel(R) Xeon(R) Processor).

The basins hold 262.000 of the cell's 262 valence electrons, and fill 536.98 of its 536.98 Å³. An atom's charge is the valence count that the calculation gives it, less the electrons N in its basin. Its radius is that of a sphere of the basin's volume.

| Site | Atoms | Fractional position | Valence | N | Charge (e) | Volume (Å³) | Radius (Å) |
| --- | --- | --- | --- | --- | --- | --- | --- |
| Y1 | 1 | 0.450 0.190 0.971 | 11 | 8.562 | +2.438 | 11.76 | 1.41 |
| Y2 | 1 | 0.024 0.543 0.056 | 11 | 8.566 | +2.434 | 11.65 | 1.41 |
| Si1 | 1 | 0.302 0.781 0.334 | 4 | 0.696 | +3.304 | 2.81 | 0.88 |
| Si2 | 1 | 0.907 0.061 0.094 | 4 | 0.647 | +3.353 | 2.34 | 0.82 |
| Si3 | 1 | 0.565 0.669 0.922 | 4 | 0.648 | +3.352 | 2.36 | 0.83 |
| Se1 | 1 | 0.129 0.764 0.712 | 6 | 3.562 | +2.438 | 11.83 | 1.41 |
| Se2 | 1 | 0.363 0.246 0.629 | 6 | 3.545 | +2.455 | 12.67 | 1.45 |
| Se3 | 1 | 0.952 0.303 0.360 | 6 | 3.555 | +2.445 | 12.46 | 1.44 |
| F1 | 1 | 0.531 0.062 0.583 | 7 | 7.555 | -0.555 | 16.14 | 1.57 |
| F2 | 1 | 0.128 0.002 0.726 | 7 | 7.645 | -0.645 | 18.59 | 1.64 |
| F3 | 1 | 0.552 0.382 0.610 | 7 | 7.560 | -0.560 | 17.57 | 1.61 |
| F4 | 1 | 0.840 0.659 0.885 | 7 | 7.840 | -0.840 | 13.83 | 1.49 |
| F5 | 1 | 0.892 0.457 0.460 | 7 | 7.556 | -0.556 | 15.56 | 1.55 |
| F6 | 1 | 0.347 0.976 0.341 | 7 | 7.828 | -0.828 | 19.12 | 1.66 |
| F7 | 1 | 0.300 0.788 0.591 | 7 | 7.577 | -0.577 | 14.73 | 1.52 |
| F8 | 1 | 0.491 0.174 0.777 | 7 | 7.697 | -0.697 | 16.15 | 1.57 |
| F9 | 1 | 0.833 0.102 0.954 | 7 | 7.837 | -0.837 | 15.16 | 1.54 |
| F10 | 1 | 0.969 0.032 0.231 | 7 | 7.834 | -0.834 | 14.51 | 1.51 |
| F11 | 1 | 0.506 0.707 0.785 | 7 | 7.826 | -0.826 | 15.78 | 1.56 |
| F12 | 1 | 0.880 0.287 0.101 | 7 | 7.846 | -0.846 | 12.22 | 1.43 |
| F13 | 1 | 0.494 0.648 0.388 | 7 | 7.822 | -0.822 | 19.39 | 1.67 |
| F14 | 1 | 0.082 0.756 0.403 | 7 | 7.823 | -0.823 | 17.83 | 1.62 |
| F15 | 1 | 0.304 0.304 0.480 | 7 | 7.628 | -0.628 | 15.46 | 1.55 |
| F16 | 1 | 0.295 0.736 0.205 | 7 | 7.836 | -0.836 | 16.11 | 1.57 |
| F17 | 1 | 0.893 0.825 0.644 | 7 | 7.559 | -0.559 | 17.42 | 1.61 |
| F18 | 1 | 0.131 0.536 0.666 | 7 | 7.647 | -0.647 | 17.13 | 1.60 |
| F19 | 1 | 0.311 0.360 0.113 | 7 | 7.784 | -0.784 | 16.48 | 1.58 |
| F20 | 1 | 0.691 0.309 0.329 | 7 | 7.556 | -0.556 | 15.97 | 1.56 |
| F21 | 1 | 0.943 0.522 0.247 | 7 | 7.708 | -0.708 | 15.34 | 1.54 |
| F22 | 1 | 0.929 0.134 0.469 | 7 | 7.599 | -0.599 | 16.71 | 1.59 |
| F23 | 1 | 0.538 0.890 0.939 | 7 | 7.841 | -0.841 | 13.34 | 1.47 |
| F24 | 1 | 0.930 0.838 0.083 | 7 | 7.838 | -0.838 | 13.18 | 1.47 |
| F25 | 1 | 0.161 0.372 0.913 | 7 | 7.787 | -0.787 | 15.72 | 1.55 |
| F26 | 1 | 0.592 0.443 0.910 | 7 | 7.842 | -0.842 | 14.65 | 1.52 |
| F27 | 1 | 0.636 0.074 0.133 | 7 | 7.832 | -0.832 | 15.07 | 1.53 |
| F28 | 1 | 0.172 0.050 0.046 | 7 | 7.839 | -0.839 | 13.47 | 1.48 |
| F29 | 1 | 0.641 0.620 0.060 | 7 | 7.835 | -0.835 | 13.70 | 1.48 |
| F30 | 1 | 0.297 0.678 0.967 | 7 | 7.844 | -0.844 | 12.77 | 1.45 |

For an error bar the charges were found again in r²SCAN with lighter settings: 500 eV, a 2×2×1 mesh, a grid of 90×108×160 points and no rVV10.

```
* Integrated atomic properties
# Integrable properties 1 to 4
# Id   cp   ncp   Name  Z   mult     Volume            Pop             Lap          electrons
  1    1    1      F    9   --   1.08753948E+02  9.54127518E+00  3.14055094E-02  7.55512317E+00
  2    2    2      F    9   --   1.26469788E+02  9.63721932E+00  4.11735897E-01  7.64628192E+00
  3    3    3      F    9   --   1.17914640E+02  9.51660962E+00 -3.59214359E-02  7.55950878E+00
  4    4    4      F    9   --   9.31644546E+01  9.76710500E+00  5.56865413E-01  7.83940834E+00
  5    5    5      F    9   --   1.05387583E+02  9.48650892E+00  4.58583272E-02  7.55552412E+00
  6    6    6      F    9   --   1.28934801E+02  9.75607248E+00  1.04980882E-01  7.82716761E+00
  7    7    7      F    9   --   9.97672233E+01  9.60266892E+00  5.88262924E-02  7.57525683E+00
  8    8    8      F    9   --   1.08134413E+02  9.68546285E+00  1.97042415E-01  7.69617397E+00
  9    9    9      F    9   --   1.01744259E+02  9.88818020E+00  1.56019043E-01  7.83588946E+00
  10   10   10     F    9   --   9.79628656E+01  9.82648148E+00 -1.79659618E-01  7.83168592E+00
  11   11   11     F    9   --   1.05533144E+02  9.73256163E+00 -2.21523762E-02  7.82318034E+00
  12   12   12     F    9   --   8.26195471E+01  1.00066239E+01 -1.56023954E-01  7.84767080E+00
  13   13   13     F    9   --   1.31414623E+02  9.85788889E+00 -1.16158697E-01  7.82059769E+00
  14   14   14     F    9   --   1.19946699E+02  9.74388960E+00  2.19461382E-01  7.82127255E+00
  15   15   15     F    9   --   1.04484674E+02  9.64974299E+00  5.95884054E-02  7.62614639E+00
  16   16   16     F    9   --   1.08043390E+02  9.77031572E+00  5.75514334E-02  7.83262863E+00
  17   17   17     F    9   --   1.17397394E+02  9.59061991E+00 -1.91189860E-01  7.55833015E+00
  18   18   18     F    9   --   1.14997073E+02  9.62739560E+00 -1.25888601E-01  7.64867545E+00
  19   19   19     F    9   --   1.10797069E+02  1.01859978E+01  1.85408431E-01  7.78497651E+00
  20   20   20     F    9   --   1.07312007E+02  9.51950389E+00  4.08528918E-01  7.55478159E+00
  21   21   21     F    9   --   1.02899132E+02  9.63966052E+00  4.96860756E-01  7.70821450E+00
  22   22   22     F    9   --   1.12706972E+02  9.56155069E+00 -4.99774604E-02  7.59848649E+00
  23   23   23     F    9   --   9.10265198E+01  9.80994266E+00  4.03954033E-01  7.84433911E+00
  24   24   24     F    9   --   8.99225672E+01  9.78305182E+00  1.19811059E-01  7.84187660E+00
  25   25   25     F    9   --   1.05909065E+02  9.77636932E+00 -6.95525044E-02  7.78830031E+00
  26   26   26     F    9   --   9.86649767E+01  9.82278858E+00  5.70965362E-02  7.84258243E+00
  27   27   27     F    9   --   1.01358209E+02  9.90964953E+00 -8.90943538E-03  7.83190403E+00
  28   28   28     F    9   --   9.11460082E+01  9.75404206E+00 -2.21597368E-01  7.84013811E+00
  29   29   29     F    9   --   9.22623760E+01  9.81361461E+00 -2.34860355E-01  7.83332329E+00
  30   30   30     F    9   --   8.62902313E+01  9.84378851E+00  1.81424923E-01  7.84528234E+00
  31   31   31     Si   14  --   1.91406238E+01  1.03379740E+01 -3.11948871E-01  7.02806239E-01
  32   32   32     Si   14  --   1.58013143E+01  1.03807315E+01 -6.25677674E-02  6.47594955E-01
  33   33   33     Si   14  --   1.59057699E+01  1.04424393E+01 -1.21807336E+00  6.48749824E-01
  34   34   34     Se   34  --   7.95706671E+01  3.00176076E+01 -2.64430850E-01  3.56124309E+00
  35   35   35     Se   34  --   8.55755944E+01  2.99189938E+01  2.99224542E-02  3.54558466E+00
  36   36   36     Se   34  --   8.45635009E+01  2.99630658E+01 -2.62760422E-01  3.55529737E+00
  37   37   37     Y    39  --   7.95546813E+01  3.49108196E+01  8.50367120E-02  8.55990007E+00
  38   38   38     Y    39  --   7.87442339E+01  3.56376509E+01 -3.62177710E-01  8.56366721E+00
  39    --   --    ??   --  --   5.79138704E-01  1.74662518E-04  9.84626145E-03  1.73849053E-04
  40    --   --    ??   --  --   3.83615052E-01  1.26249964E-04 -1.89787103E-03  1.24617555E-04
  41    --   --    ??   --  --   9.21277393E-01  1.29921863E-04  1.85234380E-02  1.29038532E-04
------------------------------------------------------------------------------------------------
  Sum                            3.62370607E+03  4.83716296E+02  4.14162454E-12  2.61999998E+02
```

critic2 took 4.1 s, reading the grids included, with 16 threads (AMD EPYC).

Then they were found with those settings in the hybrid HSE06.

```
       N       E                     dE             d eps       ncg     rms          rms(c)
DAV:   1    -0.254816208162E+03   -0.25482E+03   -0.27788E+00  1515   0.947E+00    0.338E+00
DAV:   2    -0.254842337205E+03   -0.26129E-01   -0.18754E-01  1710   0.197E+00    0.249E+00
DAV:   3    -0.254834356539E+03    0.79807E-02   -0.14100E-02  1785   0.585E-01    0.184E+00
DAV:   4    -0.254830485768E+03    0.38708E-02   -0.46319E-03  1455   0.334E-01    0.138E+00
DAV:   5    -0.254828861916E+03    0.16239E-02   -0.22368E-03  1170   0.215E-01    0.103E+00
DAV:   6    -0.254828131747E+03    0.73017E-03   -0.96397E-04   945   0.180E-01    0.781E-01
DAV:   7    -0.254827814074E+03    0.31767E-03   -0.73656E-04   795   0.146E-01    0.590E-01
DAV:   8    -0.254827682872E+03    0.13120E-03   -0.54017E-04   780   0.152E-01    0.450E-01
DAV:   9    -0.254827642391E+03    0.40481E-04   -0.44466E-04   810   0.119E-01    0.345E-01
DAV:  10    -0.254827635592E+03    0.67997E-05   -0.28029E-04   780   0.108E-01    0.266E-01
DAV:  11    -0.254827639817E+03   -0.42259E-05   -0.20456E-04   780   0.830E-02    0.206E-01
DAV:  12    -0.254827646491E+03   -0.66735E-05   -0.13727E-04   780   0.752E-02    0.159E-01
DAV:  13    -0.254827652560E+03   -0.60694E-05   -0.97803E-05   780   0.560E-02    0.123E-01
DAV:  14    -0.254827656953E+03   -0.43924E-05   -0.65481E-05   780   0.511E-02
   1 F= -.25482766E+03 E0= -.25482766E+03  d E =-.996467E-25
```

```
* Integrated atomic properties
# Integrable properties 1 to 4
# Id   cp   ncp   Name  Z   mult     Volume            Pop             Lap          electrons
  1    1    1      F    9   --   1.08896301E+02  9.54963458E+00  2.43503046E-02  7.56395046E+00
  2    2    2      F    9   --   1.27161413E+02  9.65396648E+00  4.41492617E-01  7.66327386E+00
  3    3    3      F    9   --   1.18317477E+02  9.52471328E+00 -3.56526503E-02  7.56806774E+00
  4    4    4      F    9   --   9.31678159E+01  9.76986332E+00  5.58537327E-01  7.84194475E+00
  5    5    5      F    9   --   1.05397482E+02  9.49444194E+00  4.35565548E-02  7.56372057E+00
  6    6    6      F    9   --   1.28962780E+02  9.75416974E+00  1.05023480E-01  7.82535503E+00
  7    7    7      F    9   --   9.97997936E+01  9.60979581E+00  6.18442266E-02  7.58273439E+00
  8    8    8      F    9   --   1.08438478E+02  9.70142849E+00  1.82695862E-01  7.71217576E+00
  9    9    9      F    9   --   1.01747159E+02  9.88891439E+00  1.63423781E-01  7.83620227E+00
  10   10   10     F    9   --   9.80019720E+01  9.82867943E+00 -1.71084782E-01  7.83352670E+00
  11   11   11     F    9   --   1.05528308E+02  9.73552915E+00 -2.17680304E-02  7.82610039E+00
  12   12   12     F    9   --   8.25863366E+01  1.00074398E+01 -1.61844388E-01  7.84816203E+00
  13   13   13     F    9   --   1.31361746E+02  9.85551727E+00 -1.14239857E-01  7.81849033E+00
  14   14   14     F    9   --   1.19908005E+02  9.74110569E+00  2.26554764E-01  7.81870349E+00
  15   15   15     F    9   --   1.04821530E+02  9.66391942E+00  6.77241358E-02  7.64066564E+00
  16   16   16     F    9   --   1.08006268E+02  9.76805644E+00  3.36525039E-02  7.83005955E+00
  17   17   17     F    9   --   1.17523184E+02  9.59883393E+00 -1.87876812E-01  7.56693320E+00
  18   18   18     F    9   --   1.15468432E+02  9.64555849E+00 -1.48801314E-01  7.66710150E+00
  19   19   19     F    9   --   1.11067530E+02  1.01978674E+01  1.92325754E-01  7.79647568E+00
  20   20   20     F    9   --   1.07582440E+02  9.52813031E+00  4.13492103E-01  7.56327988E+00
  21   21   21     F    9   --   1.03209699E+02  9.65668616E+00  5.04692124E-01  7.72493473E+00
  22   22   22     F    9   --   1.12968635E+02  9.57311047E+00 -5.23107285E-02  7.61035904E+00
  23   23   23     F    9   --   9.09371954E+01  9.81014504E+00  4.10087465E-01  7.84417615E+00
  24   24   24     F    9   --   8.98102965E+01  9.78354009E+00  1.41679720E-01  7.84186552E+00
  25   25   25     F    9   --   1.06149584E+02  9.78805733E+00 -6.84528795E-02  7.79967015E+00
  26   26   26     F    9   --   9.86464616E+01  9.82368374E+00  5.82286169E-02  7.84314069E+00
  27   27   27     F    9   --   1.01350919E+02  9.91065190E+00 -1.15161284E-02  7.83239241E+00
  28   28   28     F    9   --   9.11179001E+01  9.75479508E+00 -2.15207273E-01  7.84039203E+00
  29   29   29     F    9   --   9.22958863E+01  9.81433650E+00 -2.81920608E-01  7.83356461E+00
  30   30   30     F    9   --   8.62909115E+01  9.84479509E+00  1.77064053E-01  7.84597065E+00
  31   31   31     Si   14  --   1.92173461E+01  1.03478081E+01 -3.07386175E-01  7.12208768E-01
  32   32   32     Si   14  --   1.59277347E+01  1.03959373E+01 -8.60327097E-02  6.62141904E-01
  33   33   33     Si   14  --   1.60330765E+01  1.04575672E+01 -1.22215208E+00  6.63262373E-01
  34   34   34     Se   34  --   7.86224203E+01  2.99668196E+01 -2.58812386E-01  3.51169000E+00
  35   35   35     Se   34  --   8.44198097E+01  2.98675325E+01  1.30883256E-02  3.49561311E+00
  36   36   36     Se   34  --   8.36897923E+01  2.99138268E+01 -2.60098615E-01  3.50711640E+00
  37   37   37     Y    39  --   7.90561653E+01  3.48811094E+01  8.66019577E-02  8.53019523E+00
  38   38   38     Y    39  --   7.82888345E+01  3.56079458E+01 -3.31922416E-01  8.53396541E+00
  39    --   --    ??   --  --   5.78353717E-01  1.66815768E-04  9.90529217E-03  1.66375210E-04
  40    --   --    ??   --  --   3.90980441E-01  1.23743317E-04  2.61810081E-03  1.24031766E-04
  41    --   --    ??   --  --   9.59610144E-01  1.24365446E-04  1.84407660E-02  1.25573325E-04
------------------------------------------------------------------------------------------------
  Sum                            3.62370607E+03  4.83716329E+02 -1.44210338E-12  2.61999998E+02
```

The error bar is the root of the sum of the squares of the two changes in each element's mean. It covers the settings and the choice between these two functionals, and not the choice of how to divide space.

| Element | First run (e) | Lighter settings (e) | HSE06 (e) | ± |
| --- | --- | --- | --- | --- |
| Y | +2.436 | +2.438 | +2.468 | 0.030 |
| Si | +3.336 | +3.334 | +3.321 | 0.013 |
| Se | +2.446 | +2.446 | +2.495 | 0.049 |
| F | -0.741 | -0.740 | -0.746 | 0.006 |

Hirshfeld's rule divides space otherwise. It shares the density at each point among the atoms in proportion to their free, neutral densities, and usually gives smaller charges. Here it was applied to the smooth valence density of the first run.

```
* Integrated atomic properties
# Integrable properties 1 to 4
# Id   cp   ncp   Name  Z   mult     Volume            Pop             Lap          electrons
  1    1    1      F    9   --   9.02505611E+01  9.08039033E+00 -1.60375287E+00  7.08358475E+00
  2    2    2      F    9   --   8.80736911E+01  9.24049598E+00 -1.76444878E+00  7.19408235E+00
  3    3    3      F    9   --   9.54834092E+01  9.12896319E+00 -1.63029503E+00  7.08009585E+00
  4    4    4      F    9   --   6.27714752E+01  9.16112028E+00 -2.53702901E+00  7.16556912E+00
  5    5    5      F    9   --   8.88867491E+01  9.08291160E+00 -1.59227695E+00  7.08073212E+00
  6    6    6      F    9   --   8.73204783E+01  9.16652709E+00 -2.15134211E+00  7.14564198E+00
  7    7    7      F    9   --   7.96822696E+01  9.09627164E+00 -1.73133384E+00  7.08690282E+00
  8    8    8      F    9   --   7.33193660E+01  9.18619737E+00 -2.11854796E+00  7.19494557E+00
  9    9    9      F    9   --   6.94626718E+01  9.28399091E+00 -2.46952570E+00  7.16461078E+00
  10   10   10     F    9   --   6.73551943E+01  9.20224668E+00 -2.32561286E+00  7.18332943E+00
  11   11   11     F    9   --   7.61724417E+01  9.18459253E+00 -2.19708873E+00  7.19532184E+00
  12   12   12     F    9   --   5.59492864E+01  9.24532425E+00 -2.66906890E+00  7.15143516E+00
  13   13   13     F    9   --   8.84255523E+01  9.15673057E+00 -2.08470536E+00  7.15132807E+00
  14   14   14     F    9   --   8.68544146E+01  9.15654322E+00 -2.06931704E+00  7.14955278E+00
  15   15   15     F    9   --   7.95534735E+01  9.28432633E+00 -1.74695061E+00  7.16967939E+00
  16   16   16     F    9   --   6.88402041E+01  9.18446107E+00 -2.39972954E+00  7.10954450E+00
  17   17   17     F    9   --   9.59088146E+01  9.08048815E+00 -1.60547150E+00  7.08454722E+00
  18   18   18     F    9   --   8.41037757E+01  9.19129723E+00 -1.80221684E+00  7.20114207E+00
  19   19   19     F    9   --   7.24041387E+01  9.24599254E+00 -2.14695070E+00  7.27720695E+00
  20   20   20     F    9   --   8.64371079E+01  9.05152240E+00 -1.67865450E+00  7.06341474E+00
  21   21   21     F    9   --   7.06219523E+01  9.21721826E+00 -2.06707756E+00  7.22166355E+00
  22   22   22     F    9   --   9.00673813E+01  9.17002359E+00 -1.60292942E+00  7.14896692E+00
  23   23   23     F    9   --   6.00420758E+01  9.29426157E+00 -2.59355494E+00  7.15821457E+00
  24   24   24     F    9   --   5.90629627E+01  9.12139475E+00 -2.61540873E+00  7.14998390E+00
  25   25   25     F    9   --   7.01444945E+01  9.24190034E+00 -2.12946802E+00  7.28466521E+00
  26   26   26     F    9   --   6.37981114E+01  9.20494751E+00 -2.62051891E+00  7.15182068E+00
  27   27   27     F    9   --   6.88910480E+01  9.12624260E+00 -2.46212973E+00  7.16087507E+00
  28   28   28     F    9   --   5.95605814E+01  9.12897636E+00 -2.62654464E+00  7.14568510E+00
  29   29   29     F    9   --   6.36415519E+01  9.15598540E+00 -2.48568846E+00  7.15747536E+00
  30   30   30     F    9   --   5.78012735E+01  9.16493121E+00 -2.63389701E+00  7.15203494E+00
  31   31   31     Si   14  --   1.85264980E+02  1.34030139E+01  8.82303571E+00  3.47494082E+00
  32   32   32     Si   14  --   1.16276026E+02  1.35172910E+01  9.80546270E+00  3.57640914E+00
  33   33   33     Si   14  --   1.20551403E+02  1.33595498E+01  9.80731196E+00  3.57620979E+00
  34   34   34     Se   34  --   1.60480132E+02  3.35983491E+01  6.42210946E+00  5.32233647E+00
  35   35   35     Se   34  --   1.73121257E+02  3.20371528E+01  6.47258437E+00  5.31298951E+00
  36   36   36     Se   34  --   1.58595555E+02  3.46532934E+01  6.31630239E+00  5.30449863E+00
  37   37   37     Y    39  --   2.35598297E+02  3.71839760E+01  8.22273445E+00  1.03727927E+01
  38   38   38     Y    39  --   2.12931907E+02  3.69417983E+01  8.29199520E+00  1.03957708E+01
------------------------------------------------------------------------------------------------
  Sum                            3.62370607E+03  4.89930699E+02  1.55111479E-11  2.62000001E+02
```

critic2 took 22.3 s, reading the grids included, with 16 threads (Intel(R) Xeon(R) Processor).

| Element | Valence | Mean N | Hirshfeld charge (e) | Bader charge (e) |
| --- | --- | --- | --- | --- |
| Y | 11 | 10.384 | +0.616 | +2.436 |
| Si | 4 | 3.542 | +0.458 | +3.336 |
| Se | 6 | 5.313 | +0.687 | +2.446 |
| F | 7 | 7.155 | -0.155 | -0.741 |

The nominal charges are oxidation states that were assumed with the composition, and not calculated, so they need not be this structure's. Against them the mean Bader charges are Y +2.44 for +3 (81%), Si +3.34 for +4 (83%), Se +2.45 for +4 (61%) and F -0.74 for -1 (74%).

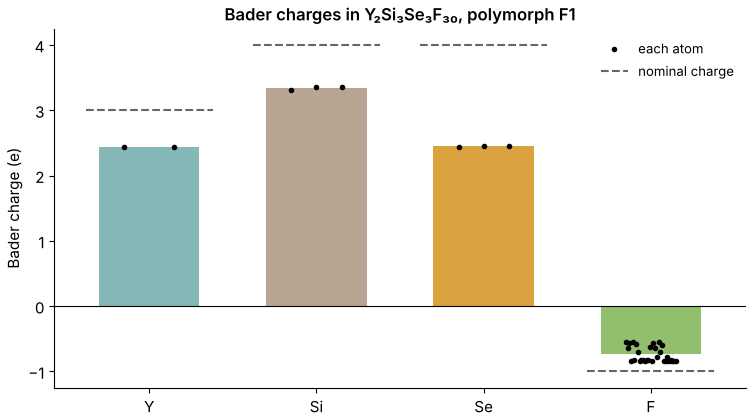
The Bader charge of each atom (dots) and each element's mean (bars), with the assumed nominal charges (dashed).

Neighbours are pairs with no third atom in the sphere that they span, and within 1.2 times either atom's nearest distance, with each distance scaled by the two covalent radii. A contact with under a fifth of the density of the densest one between the same elements is left out, as is one whose line dips twice. Along each pair's straight line the density of all electrons was interpolated, and its least value found. That lies close to the bond critical point of an unbent bond. It is low where closed shells touch, and higher where electrons are shared. Its place divides the distance into two radii.

| Pair | Distance (Å) | In the cell | Least density (e/Å³) | First radius (Å) | Second radius (Å) |
| --- | --- | --- | --- | --- | --- |
| Se3–F20 | 1.688 | 1 | 1.364 | 0.81 | 0.88 |
| Se3–F5 | 1.689 | 1 | 1.362 | 0.81 | 0.88 |
| Se2–F3 | 1.692 | 1 | 1.355 | 0.81 | 0.88 |
| Se2–F1 | 1.692 | 1 | 1.352 | 0.81 | 0.88 |
| Se1–F17 | 1.695 | 1 | 1.343 | 0.81 | 0.88 |
| Se1–F7 | 1.701 | 1 | 1.324 | 0.82 | 0.88 |
| Se3–F22 | 1.746 | 1 | 1.202 | 0.84 | 0.91 |
| Se2–F15 | 1.788 | 1 | 1.087 | 0.86 | 0.93 |
| Se1–F2 | 1.825 | 1 | 1.008 | 0.89 | 0.93 |
| Se1–F18 | 1.854 | 1 | 0.941 | 0.91 | 0.95 |
| Se2–F8 | 1.946 | 1 | 0.757 | 0.97 | 0.97 |
| Se3–F21 | 2.021 | 1 | 0.647 | 1.01 | 1.01 |
| Si1–F14 | 1.558 | 1 | 1.163 | 0.65 | 0.90 |
| Si1–F13 | 1.562 | 1 | 1.149 | 0.66 | 0.91 |
| Si1–F6 | 1.566 | 1 | 1.134 | 0.66 | 0.91 |
| Si1–F16 | 1.568 | 1 | 1.123 | 0.66 | 0.91 |
| Si3–F11 | 1.649 | 1 | 0.905 | 0.69 | 0.96 |
| Si2–F10 | 1.657 | 1 | 0.884 | 0.68 | 0.98 |
| Si2–F24 | 1.686 | 1 | 0.784 | 0.69 | 0.99 |
| Si3–F23 | 1.689 | 1 | 0.783 | 0.69 | 1.00 |
| Si3–F29 | 1.694 | 1 | 0.797 | 0.69 | 1.00 |
| Si2–F28 | 1.695 | 1 | 0.771 | 0.69 | 1.00 |
| Si2–F27 | 1.700 | 1 | 0.779 | 0.70 | 1.00 |
| Si2–F9 | 1.701 | 1 | 0.784 | 0.70 | 1.00 |
| Si3–F30 | 1.704 | 1 | 0.751 | 0.70 | 1.01 |
| Si2–F12 | 1.712 | 1 | 0.736 | 0.70 | 1.01 |
| Si3–F26 | 1.712 | 1 | 0.740 | 0.70 | 1.01 |
| Si3–F4 | 1.720 | 1 | 0.731 | 0.71 | 1.01 |
| Y2–F19 | 2.176 | 1 | 0.471 | 1.15 | 1.02 |
| Y1–F25 | 2.186 | 1 | 0.460 | 1.16 | 1.03 |
| Y1–F19 | 2.202 | 1 | 0.440 | 1.15 | 1.06 |
| Y2–F25 | 2.205 | 1 | 0.437 | 1.15 | 1.06 |
| Y2–F21 | 2.228 | 1 | 0.399 | 1.18 | 1.05 |
| Y1–F8 | 2.244 | 1 | 0.370 | 1.19 | 1.05 |
| Y2–F24 | 2.265 | 1 | 0.338 | 1.20 | 1.06 |
| Y1–F28 | 2.268 | 1 | 0.341 | 1.20 | 1.07 |
| Y2–F30 | 2.278 | 1 | 0.333 | 1.21 | 1.07 |
| Y2–F12 | 2.281 | 1 | 0.330 | 1.21 | 1.07 |
| Y1–F26 | 2.292 | 1 | 0.324 | 1.21 | 1.08 |
| Y1–F23 | 2.304 | 1 | 0.305 | 1.22 | 1.08 |
| Y1–F27 | 2.310 | 1 | 0.328 | 1.20 | 1.11 |
| Y2–F29 | 2.353 | 1 | 0.293 | 1.22 | 1.13 |
| Y1–F9 | 2.361 | 1 | 0.289 | 1.23 | 1.13 |
| Y2–F4 | 2.394 | 1 | 0.262 | 1.24 | 1.15 |

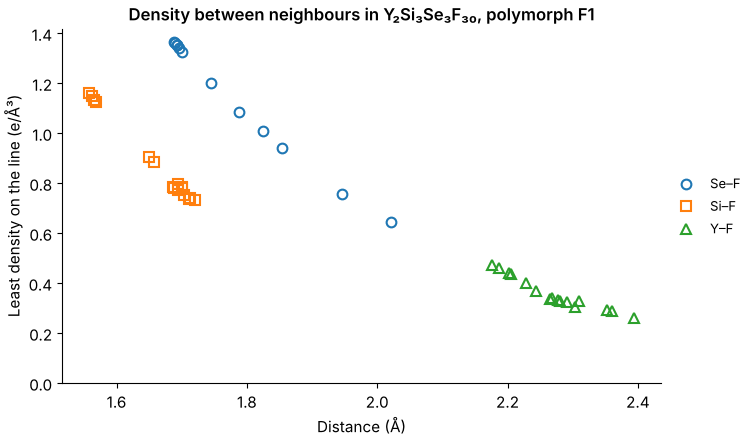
The least electron density on the straight line between each pair of neighbours, against their distance.

This is the density in e/Å³ along the densest contact of each pair of elements, against the share of the way from the first atom to the second.

| Share | Se–F, 1.69 Å | Si–F, 1.56 Å | Y–F, 2.18 Å |
| --- | --- | --- | --- |
| 0.15 | 77.9 | 38.9 | 30.8 |
| 0.20 | 33.8 | 16.9 | 8.15 |
| 0.25 | 13 | 6.94 | 4.35 |
| 0.30 | 5.19 | 3 | 2.84 |
| 0.35 | 2.53 | 1.59 | 1.76 |
| 0.40 | 1.65 | 1.19 | 1.05 |
| 0.45 | 1.39 | 1.2 | 0.656 |
| 0.50 | 1.38 | 1.41 | 0.49 |
| 0.55 | 1.55 | 1.79 | 0.488 |
| 0.60 | 1.92 | 2.37 | 0.635 |
| 0.65 | 2.53 | 3.23 | 0.98 |
| 0.70 | 3.53 | 4.5 | 1.65 |
| 0.75 | 5.06 | 6.3 | 2.88 |
| 0.80 | 7.2 | 8.63 | 5.05 |
| 0.85 | 9.95 | 11.8 | 8.5 |

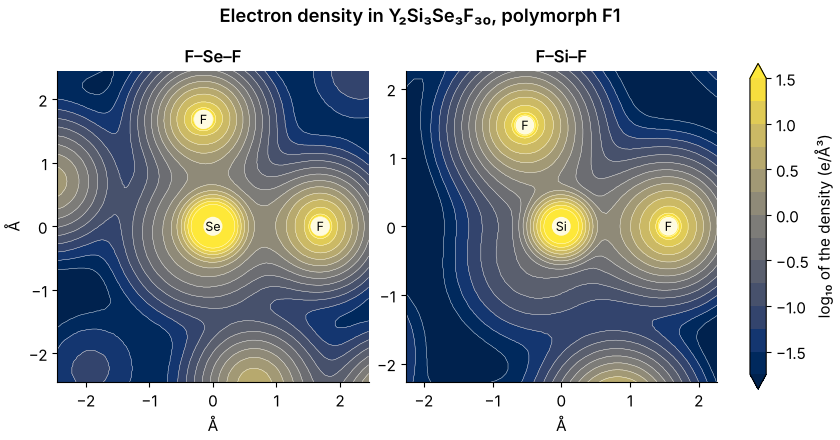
The density of all electrons in planes through F–Se–F and F–Si–F, with contours a quarter of a decade apart. Atoms within 0.35 Å of a plane are labelled.

The electron localisation function, ELF, is near 1 where electrons pair, 0.5 in a uniform gas, and near 0 between closed shells. It was found from the smooth valence orbitals on a grid of 40×48×70 points, so it is only qualitative near a nucleus, and means nothing inside the cores. These are its values along the same lines.

| Share | Se–F | Si–F | Y–F |
| --- | --- | --- | --- |
| 0.25 | 0.64 | 0.28 | 0.72 |
| 0.30 | 0.66 | 0.47 | 0.71 |
| 0.35 | 0.68 | 0.63 | 0.64 |
| 0.40 | 0.69 | 0.72 | 0.47 |
| 0.45 | 0.70 | 0.78 | 0.26 |
| 0.50 | 0.71 | 0.81 | 0.15 |
| 0.55 | 0.73 | 0.82 | 0.18 |
| 0.60 | 0.75 | 0.83 | 0.39 |
| 0.65 | 0.76 | 0.82 | 0.67 |
| 0.70 | 0.75 | 0.78 | 0.80 |
| 0.75 | 0.70 | 0.72 | 0.83 |

| Pair | Mean ELF where the density is least |
| --- | --- |
| Se–F | 0.62 |
| Si–F | 0.71 |
| Y–F | 0.10 |

Only the outer shell of Si counts in this ELF, which raises it beside that element even where a bond is ionic. A high value there doesn't show covalent bonding.

Its maxima above 0.6 that lie over 0.45 Å from every nucleus mark bonding pairs, lone pairs, or the closed outer shell of an anion or a cation. One this close to a heavy atom can lie inside its core. In a void with almost no density the function is unreliable. Those over 0.5 Å beyond the nearest atom's covalent radius aren't listed. This is the highest beside each site.

| Nearest site | ELF | Fractional position | Distance (Å) | Next nearest | Its distance (Å) |
| --- | --- | --- | --- | --- | --- |
| Se3 | 0.99 | 0.075 0.271 0.329 | 0.83 | F22 | 2.09 |
| Se2 | 0.99 | 0.250 0.250 0.657 | 0.75 | F15 | 2.06 |
| Se1 | 0.99 | 0.150 0.729 0.771 | 0.73 | F18 | 2.01 |
| F17 | 0.87 | 0.875 0.896 0.643 | 0.53 | Se1 | 1.91 |
| F7 | 0.87 | 0.350 0.833 0.600 | 0.53 | Se1 | 1.92 |
| F5 | 0.87 | 0.900 0.521 0.443 | 0.52 | Se3 | 1.95 |
| F20 | 0.87 | 0.675 0.333 0.286 | 0.53 | Se3 | 1.96 |
| F1 | 0.87 | 0.500 0.042 0.543 | 0.56 | Se2 | 1.94 |
| F3 | 0.87 | 0.525 0.417 0.571 | 0.52 | Se2 | 1.83 |
| F22 | 0.86 | 0.000 0.083 0.457 | 0.55 | Se3 | 1.93 |
| F15 | 0.86 | 0.375 0.271 0.457 | 0.53 | Se2 | 1.97 |
| F27 | 0.86 | 0.600 0.104 0.171 | 0.54 | Si2 | 2.03 |
| F2 | 0.86 | 0.150 0.000 0.771 | 0.55 | Se1 | 2.00 |
| F9 | 0.86 | 0.875 0.146 0.929 | 0.52 | Si2 | 1.98 |
| F18 | 0.86 | 0.050 0.521 0.686 | 0.56 | Se1 | 2.05 |
| F11 | 0.86 | 0.550 0.750 0.757 | 0.53 | Si3 | 1.96 |
| F29 | 0.86 | 0.600 0.562 0.086 | 0.59 | Si3 | 2.01 |
| F14 | 0.86 | 0.000 0.771 0.386 | 0.55 | Si1 | 1.94 |
| F4 | 0.86 | 0.875 0.625 0.843 | 0.58 | Si3 | 2.05 |
| F26 | 0.86 | 0.650 0.417 0.871 | 0.58 | Si3 | 2.02 |
| F6 | 0.86 | 0.425 0.000 0.329 | 0.55 | Si1 | 1.95 |
| F10 | 0.86 | 0.925 0.979 0.257 | 0.58 | Si2 | 1.95 |
| F28 | 0.86 | 0.225 0.000 0.071 | 0.54 | Si2 | 1.96 |
| F13 | 0.86 | 0.550 0.667 0.414 | 0.53 | Si1 | 1.91 |
| F16 | 0.86 | 0.275 0.792 0.171 | 0.55 | Si1 | 1.90 |
| F21 | 0.86 | 0.900 0.583 0.271 | 0.58 | Se3 | 2.27 |
| F8 | 0.86 | 0.575 0.146 0.771 | 0.53 | Se2 | 2.20 |
| F12 | 0.86 | 0.850 0.312 0.143 | 0.55 | Si2 | 2.01 |
| F30 | 0.86 | 0.250 0.750 0.957 | 0.58 | Si3 | 1.98 |
| F24 | 0.85 | 0.875 0.812 0.114 | 0.53 | Si2 | 1.93 |
| F23 | 0.85 | 0.600 0.917 0.914 | 0.52 | Si3 | 1.93 |
| F19 | 0.85 | 0.325 0.333 0.157 | 0.55 | Y1 | 2.50 |
| F25 | 0.85 | 0.125 0.375 0.871 | 0.55 | Y2 | 2.55 |
| Y2 | 0.77 | 0.075 0.583 0.086 | 0.63 | F24 | 1.99 |
| Y1 | 0.76 | 0.500 0.250 0.986 | 0.64 | F26 | 1.80 |

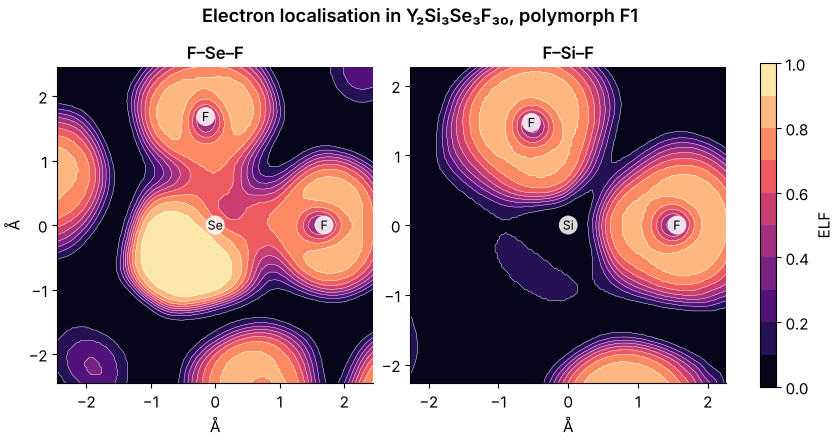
The electron localisation function of the valence electrons in planes through F–Se–F and F–Si–F. Atoms within 0.35 Å of a plane are labelled, and values inside their cores mean nothing. Any specks or ragged edges where the density is low are numerical noise.

VASP averages an electron's electrostatic energy in the smooth density over a small sphere round each nucleus. Between atoms of one element, a lower energy tends to bind the core electrons more tightly. It isn't a core level, which also feels exchange and correlation, and the true shape of the atom's own shells inside its sphere. So calculated core levels can split by more or less. These are VASP's values in eV, with the atoms in order of atomic number.

```
 average (electrostatic) potential at core
       1-123.0214       2-121.6725       3-123.1149       4-121.8614       5-122.9776
       6-122.2093       7-122.9655       8-121.6949       9-121.5193      10-121.3434
      11-121.2897      12-121.9090      13-121.9975      14-122.0067      15-122.1934
      16-122.2906      17-122.8277      18-121.5896      19-120.4757      20-123.0835
      21-121.2373      22-122.2433      23-121.7411      24-121.9256      25-120.4099
      26-121.7717      27-121.6229      28-121.9357      29-121.5512      30-121.9967
      31 -92.1541      32 -92.2912      33 -92.3103      34 -65.7939      35 -66.0652
      36 -66.0261      37 -42.8842      38 -42.8721
```

| Site | Energy at the core (eV) | Below the element's mean (eV) | Madelung potential of the Bader charges (V) | Of the nominal charges (V) |
| --- | --- | --- | --- | --- |
| Y1 | -42.884 | +0.01 | -19.97 | -24.14 |
| Y2 | -42.872 | -0.01 | -19.79 | -23.76 |
| Si1 | -92.154 | -0.10 | -34.58 | -42.83 |
| Si2 | -92.291 | +0.04 | -33.38 | -39.32 |
| Si3 | -92.310 | +0.06 | -33.29 | -38.89 |
| Se1 | -65.794 | -0.17 | -23.35 | -37.30 |
| Se2 | -66.065 | +0.10 | -24.17 | -39.09 |
| Se3 | -66.026 | +0.06 | -23.94 | -38.92 |
| F1 | -123.021 | +1.07 | +5.27 | +9.56 |
| F2 | -121.672 | -0.28 | +8.59 | +14.47 |
| F3 | -123.115 | +1.17 | +5.75 | +10.43 |
| F4 | -121.861 | -0.09 | +15.12 | +19.33 |
| F5 | -122.978 | +1.03 | +5.07 | +9.41 |
| F6 | -122.209 | +0.26 | +12.94 | +14.97 |
| F7 | -122.966 | +1.02 | +6.47 | +11.33 |
| F8 | -121.695 | -0.25 | +9.50 | +14.18 |
| F9 | -121.519 | -0.43 | +14.31 | +17.69 |
| F10 | -121.343 | -0.61 | +13.97 | +17.17 |
| F11 | -121.290 | -0.66 | +13.46 | +17.04 |
| F12 | -121.909 | -0.04 | +15.44 | +19.01 |
| F13 | -121.998 | +0.05 | +11.36 | +12.12 |
| F14 | -122.007 | +0.06 | +11.70 | +12.73 |
| F15 | -122.193 | +0.24 | +7.17 | +11.66 |
| F16 | -122.291 | +0.34 | +14.07 | +16.76 |
| F17 | -122.828 | +0.88 | +5.42 | +10.24 |
| F18 | -121.590 | -0.36 | +8.20 | +13.75 |
| F19 | -120.476 | -1.47 | +10.77 | +13.94 |
| F20 | -123.084 | +1.13 | +6.09 | +11.22 |
| F21 | -121.237 | -0.71 | +9.09 | +13.19 |
| F22 | -122.243 | +0.29 | +6.00 | +10.12 |
| F23 | -121.741 | -0.21 | +14.78 | +18.33 |
| F24 | -121.926 | -0.02 | +14.88 | +18.30 |
| F25 | -120.410 | -1.54 | +11.38 | +15.14 |
| F26 | -121.772 | -0.18 | +14.87 | +18.33 |
| F27 | -121.623 | -0.33 | +13.86 | +16.78 |
| F28 | -121.936 | -0.01 | +15.17 | +18.81 |
| F29 | -121.551 | -0.40 | +14.09 | +17.32 |
| F30 | -121.997 | +0.05 | +15.67 | +19.88 |

The Madelung potentials are Ewald sums over point charges at the other nuclei. A higher one binds electrons more tightly, but it leaves out the atom's own charge and the shapes of its neighbours, so it need not follow small shifts. Their energy, E = ½ Σ qV, is -11.40 eV per atom with the Bader charges and -20.16 with the nominal ones.

## Inelastic neutron scattering of polymorph F1

The phonons here are calculated in the learned interatomic potential that was used for the structure search.

A neutron that creates a phonon loses that phonon's energy, so the scattering at each momentum transfer Q maps the spectrum. For one mode of angular frequency ω and eigenvector e, the strength is |Σ b·exp(−Q·U·Q/2)·(Q·e)/√m|²·(n + 1)·ħ/(2ω). Σ runs over the primitive cell's N atoms, b is the natural element's coherent scattering length in pymatgen's table, U the atom's mean square displacement, m its mass and n the mode's occupation. The dynamical matrix is taken at Q with the atoms' positions in its phases, so e already holds the phase factor through which the atoms interfere. S(Q, E) is the sum of the strengths in an energy bin, averaged over the directions of Q, and divided by N and by the bin's width. Modes under 0.1 THz are left out.

Polymorph F1's values are those of ordering F1-1 (P1, 38 atoms) alone. It stands for 100% of the weight at 300 K, which is its own and that of any other orderings that weren't calculated and are assigned to it. It is periodic, so disorder among the sites isn't included.

### Polymorph F1

The phonons are the learned potential's, from a supercell of 2584 atoms. In each of 40 shells of Q, 0.25 1/Å thick, 100 vectors were drawn at random. The table gives S(Q, E) in thousandths of fm² per meV and atom, averaged over ranges of Q in 1/Å. Empty rows are skipped. Below the optical modes the scattering comes from few of the vectors, and is the least sure. Warming fills the low modes, but its thermal factor also weakens every one-phonon line, so the warm spectrum can lie under the cold one at high energies.

| Energy (meV) | 20 K, Q 0 to 2 | 20 K, Q 2 to 4 | 20 K, Q 4 to 6 | 20 K, Q 6 to 8 | 20 K, Q 8 to 10 | 300 K, Q 2 to 10 |
| --- | --- | --- | --- | --- | --- | --- |
| 0.0 to 2.6 | 6.0 | 61.4 | 146.1 | 227.2 | 359.4 | 575.9 |
| 2.6 to 5.2 | 11.7 | 91.3 | 256.2 | 363.4 | 545.3 | 462.7 |
| 5.2 to 7.8 | 8.6 | 83.0 | 204.6 | 307.5 | 441.6 | 262.2 |
| 7.8 to 10.4 | 7.4 | 58.4 | 148.8 | 224.3 | 318.4 | 157.8 |
| 10.4 to 13.0 | 4.8 | 46.0 | 109.1 | 172.2 | 237.4 | 111.7 |
| 13.0 to 15.6 | 3.0 | 36.5 | 88.0 | 138.8 | 203.5 | 91.5 |
| 15.6 to 18.2 | 2.1 | 26.4 | 62.2 | 100.3 | 143.6 | 62.7 |
| 18.2 to 20.8 | 1.5 | 19.5 | 44.4 | 73.6 | 116.7 | 52.0 |
| 20.8 to 23.4 | 1.5 | 13.0 | 30.9 | 53.9 | 81.0 | 35.4 |
| 23.4 to 26.0 | 1.5 | 10.7 | 25.9 | 45.3 | 64.3 | 25.1 |
| 26.0 to 28.6 | 0.9 | 7.2 | 17.7 | 29.4 | 42.9 | 12.4 |
| 28.6 to 31.2 | 0.7 | 6.8 | 17.7 | 29.0 | 40.9 | 12.6 |
| 31.2 to 33.8 | 1.3 | 12.2 | 30.0 | 49.7 | 68.7 | 17.6 |
| 33.8 to 36.4 | 1.6 | 13.6 | 31.0 | 54.3 | 73.6 | 21.5 |
| 36.4 to 39.0 | 0.7 | 7.7 | 17.9 | 31.3 | 44.1 | 14.9 |
| 39.0 to 41.6 | 0.1 | 0.7 | 2.1 | 3.8 | 5.4 | 1.4 |
| 41.6 to 44.2 | 1.7 | 9.7 | 26.1 | 43.6 | 59.4 | 13.9 |
| 44.2 to 46.8 | 1.7 | 8.8 | 24.5 | 37.7 | 52.9 | 9.4 |
| 46.8 to 49.4 | 1.7 | 8.1 | 23.5 | 38.2 | 51.8 | 11.4 |
| 49.4 to 52.0 | 2.8 | 9.4 | 28.2 | 50.8 | 66.1 | 16.2 |
| 52.0 to 54.6 | 1.4 | 5.0 | 15.1 | 26.5 | 39.0 | 10.9 |
| 54.6 to 57.2 | 0.3 | 1.5 | 4.7 | 7.6 | 11.2 | 3.0 |
| 57.2 to 59.8 | 0.3 | 2.1 | 6.3 | 10.6 | 16.4 | 4.8 |
| 59.8 to 62.4 | 0.8 | 5.4 | 15.7 | 24.8 | 39.1 | 11.1 |
| 62.4 to 65.0 | 0.6 | 4.0 | 11.1 | 19.2 | 28.3 | 7.8 |
| 65.0 to 67.6 | 0.7 | 4.6 | 12.2 | 20.9 | 29.4 | 7.6 |
| 67.6 to 70.2 | 0.1 | 0.8 | 2.4 | 3.9 | 5.4 | 1.4 |
| 70.2 to 72.8 | 0.0 | 0.1 | 0.2 | 0.4 | 0.8 | 0.2 |
| 75.4 to 78.0 | 0.2 | 1.4 | 2.9 | 5.3 | 7.5 | 1.0 |
| 80.6 to 83.2 | 0.2 | 1.3 | 2.6 | 5.0 | 6.8 | 1.1 |
| 83.2 to 85.8 | 0.4 | 0.9 | 2.7 | 5.9 | 7.4 | 2.3 |
| 85.8 to 88.4 | 0.7 | 1.7 | 5.3 | 10.6 | 13.2 | 4.2 |
| 88.4 to 91.0 | 0.2 | 1.3 | 2.4 | 5.5 | 6.1 | 2.2 |
| 91.0 to 93.6 | 0.3 | 2.9 | 5.3 | 10.9 | 14.0 | 2.8 |
| 93.6 to 96.2 | 0.5 | 3.1 | 6.1 | 12.2 | 14.7 | 2.8 |
| 96.2 to 98.8 | 0.5 | 2.3 | 4.8 | 9.3 | 12.2 | 2.3 |
| 98.8 to 101.4 | 0.3 | 0.8 | 2.2 | 4.1 | 5.4 | 0.5 |
| 101.4 to 104.0 | 0.1 | 0.8 | 1.3 | 3.4 | 4.2 | 1.1 |
| 104.0 to 106.6 | 0.1 | 0.8 | 1.4 | 3.2 | 4.1 | 1.1 |
| 106.6 to 109.2 | 0.0 | 0.0 | 0.0 | 0.1 | 0.2 | 0.0 |
| 124.8 to 127.4 | 0.1 | 0.8 | 1.0 | 2.2 | 2.2 | 0.3 |
| 127.4 to 130.0 | 0.1 | 1.6 | 2.0 | 5.3 | 4.8 | 0.6 |
| 130.0 to 132.6 | 0.0 | 0.0 | 0.0 | 0.0 | 0.0 | 0.0 |

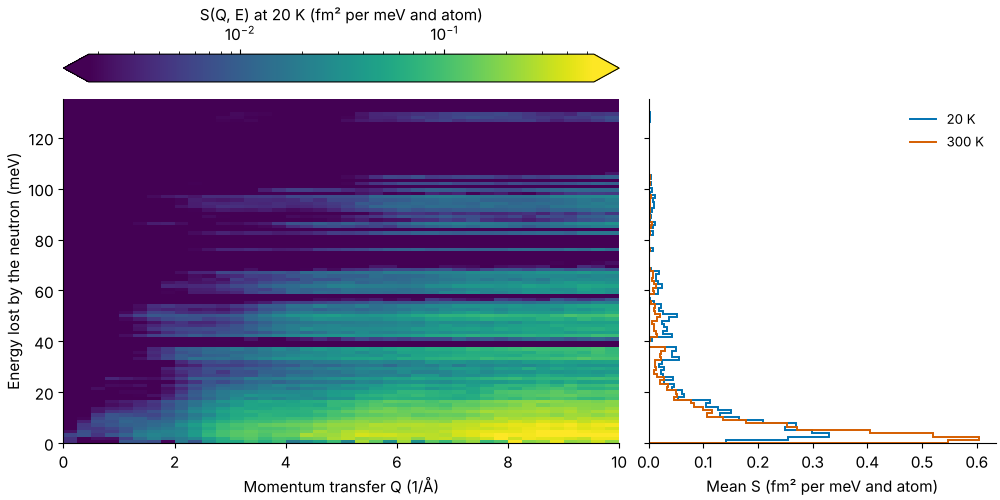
The coherent one-phonon scattering by a powder of F1 at 20 K (left, on a logarithmic scale), and its mean over Q from 2 to 10 1/Å at two temperatures (right). The speckle comes from sampling 100 vectors in each shell of Q.

These are the peaks of the mean spectrum at 20 K. A peak is a bin, 1.30 meV wide, that stands over three combined standard errors above the dip between it and any higher one. The search starts after the first bin that lies wholly above 0.1 THz, and at most the ten highest are listed.

| Energy (meV) | THz | S (fm² per meV and atom) | Standard error of S over ten batches of directions |
| --- | --- | --- | --- |
| 3.2 | 0.79 | 0.3299 | ±0.0052 |
| 7.1 | 1.73 | 0.2698 | ±0.0028 |
| 12.3 | 2.99 | 0.1510 | ±0.0012 |
| 18.8 | 4.56 | 0.0657 | ±0.0011 |
| 25.3 | 6.13 | 0.0452 | ±0.0008 |
| 33.1 | 8.01 | 0.0550 | ±0.0009 |
| 37.0 | 8.96 | 0.0505 | ±0.0011 |
| 42.2 | 10.21 | 0.0435 | ±0.0004 |
| 44.8 | 10.84 | 0.0331 | ±0.0004 |
| 50.0 | 12.10 | 0.0513 | ±0.0005 |

### Limits

As a test, six supercells were drawn from the harmonic phonons' own distribution of displacements, with zero-point motion. This is the rms force that the harmonic constants miss in them, as a share of the whole, at the first of 100, 300 and 600 K where it passes 40%. The test's supercell is smaller than the phonons', and has harmonic constants of its own. A large share need not shift an element's mean frequency much.

| T (K) | All atoms of F1 | F | Si | Se | Y |
| --- | --- | --- | --- | --- | --- |
| 300 | 50% | 55% | 33% | 49% | 31% |

The bars cover the sampling alone. Incoherent scattering, absorption, scattering by several phonons and the modes' widths are left out, as is which Q and E an instrument can reach. With the force constants interpolated between the supercell's own wave vectors, F1 has imaginary modes down to 0.22i THz, which are left out of any sum that meets them. At q = (−1/8, 0, 1/8) in the conventional cell's reciprocal axes, interpolation gives 0.22i THz, and a supercell that holds that wave vector gives 0.26 THz. So that mode is an artefact of the interpolation. In F1 50% of the rms force at 300 K isn't harmonic, so its values at that temperature and above are rough. No separate long-range electric term is added to the phonons, so the splitting of longitudinal from transverse optical modes is missing at Γ and rough near it.

## Local structure and the atoms' vibrations of polymorph F1

The phonons here are calculated in the learned interatomic potential that was used for the structure search.

Total scattering and X-ray absorption fine structure see distances between atoms, blurred by vibration. Neighbours tend to move together, so the blur is less than their separate motions would give. For two atoms joined by the unit vector d, the mean square relative displacement is σ² = d·U₁·d + d·U₂·d − 2⟨(d·u₁)(d·u₂)⟩, where U is an atom's own mean square displacement and the last term is summed over all the phonons with their phases.

Polymorph F1's values are those of ordering F1-1 (P1, 38 atoms) alone. It stands for 100% of the weight at 300 K, which is its own and that of any other orderings that weren't calculated and are assigned to it. It is periodic, so disorder among the sites isn't included.

### Polymorph F1

The phonons are the learned potential's, from a supercell of 2584 atoms and a mesh of 10×8×6 wave vectors. Distances are those of its static structure, with no thermal expansion.

#### Near contacts

Each row is a set of contacts that symmetry makes equal, in the first shell of its two elements. Two elements are listed if their shortest distance is within 1.25 times the larger of their nearest-neighbour distances. A shell ends at the widest gap in their distances that begins within 1.35 times the shortest. σ² is in Å². The last column is the share of the two atoms' separate motion at 300 K that their moving together removes.

| Pair | Length (Å) | In the primitive cell | σ² at 20 K | σ² at 100 K | σ² at 200 K | σ² at 300 K | σ² at 450 K | σ² at 600 K | Correlation |
| --- | --- | --- | --- | --- | --- | --- | --- | --- | --- |
| Si–F | 1.550 | 1 | 0.0015 | 0.0015 | 0.0015 | 0.0015 | 0.0016 | 0.0018 | 99% |
| Si–F | 1.553 | 1 | 0.0015 | 0.0015 | 0.0015 | 0.0015 | 0.0017 | 0.0018 | 97% |
| Si–F | 1.553 | 1 | 0.0015 | 0.0015 | 0.0015 | 0.0016 | 0.0017 | 0.0019 | 98% |
| Si–F | 1.556 | 1 | 0.0015 | 0.0015 | 0.0015 | 0.0016 | 0.0017 | 0.0019 | 99% |
| Si–F | 1.634 | 1 | 0.0019 | 0.0019 | 0.0020 | 0.0021 | 0.0024 | 0.0028 | 95% |
| Si–F | 1.644 | 1 | 0.0020 | 0.0020 | 0.0020 | 0.0022 | 0.0025 | 0.0030 | 95% |
| Si–F | 1.680 | 1 | 0.0022 | 0.0022 | 0.0023 | 0.0024 | 0.0029 | 0.0034 | 83% |
| Si–F | 1.681 | 1 | 0.0022 | 0.0022 | 0.0023 | 0.0025 | 0.0029 | 0.0035 | 84% |
| Si–F | 1.684 | 1 | 0.0022 | 0.0022 | 0.0023 | 0.0025 | 0.0030 | 0.0035 | 89% |
| Si–F | 1.687 | 1 | 0.0022 | 0.0022 | 0.0023 | 0.0025 | 0.0030 | 0.0036 | 93% |
| Si–F | 1.692 | 1 | 0.0023 | 0.0023 | 0.0024 | 0.0026 | 0.0031 | 0.0037 | 94% |
| Si–F | 1.692 | 1 | 0.0023 | 0.0023 | 0.0024 | 0.0026 | 0.0031 | 0.0037 | 88% |
| Si–F | 1.692 | 1 | 0.0023 | 0.0023 | 0.0024 | 0.0026 | 0.0031 | 0.0037 | 87% |
| Si–F | 1.705 | 1 | 0.0024 | 0.0024 | 0.0025 | 0.0027 | 0.0033 | 0.0040 | 83% |
| Si–F | 1.707 | 1 | 0.0024 | 0.0024 | 0.0025 | 0.0027 | 0.0033 | 0.0040 | 82% |
| Si–F | 1.714 | 1 | 0.0024 | 0.0025 | 0.0026 | 0.0029 | 0.0035 | 0.0043 | 86% |
| Se–F | 1.666 | 1 | 0.0014 | 0.0014 | 0.0015 | 0.0015 | 0.0017 | 0.0020 | 98% |
| Se–F | 1.667 | 1 | 0.0014 | 0.0014 | 0.0015 | 0.0015 | 0.0017 | 0.0020 | 97% |
| Se–F | 1.668 | 1 | 0.0014 | 0.0015 | 0.0015 | 0.0015 | 0.0018 | 0.0020 | 97% |
| Se–F | 1.671 | 1 | 0.0015 | 0.0015 | 0.0015 | 0.0016 | 0.0018 | 0.0021 | 97% |
| Se–F | 1.671 | 1 | 0.0015 | 0.0015 | 0.0015 | 0.0015 | 0.0018 | 0.0020 | 97% |
| Se–F | 1.679 | 1 | 0.0015 | 0.0015 | 0.0015 | 0.0016 | 0.0018 | 0.0021 | 97% |
| Se–F | 1.722 | 1 | 0.0017 | 0.0017 | 0.0017 | 0.0019 | 0.0022 | 0.0026 | 96% |
| Se–F | 1.754 | 1 | 0.0019 | 0.0019 | 0.0020 | 0.0022 | 0.0027 | 0.0033 | 96% |
| Se–F | 1.808 | 1 | 0.0021 | 0.0022 | 0.0024 | 0.0027 | 0.0035 | 0.0043 | 97% |
| Se–F | 1.817 | 1 | 0.0022 | 0.0023 | 0.0025 | 0.0030 | 0.0038 | 0.0048 | 96% |
| Se–F | 1.941 | 1 | 0.0027 | 0.0028 | 0.0033 | 0.0041 | 0.0054 | 0.0069 | 92% |
| Se–F | 1.988 | 1 | 0.0030 | 0.0032 | 0.0038 | 0.0047 | 0.0064 | 0.0082 | 89% |
| Y–F | 2.175 | 1 | 0.0028 | 0.0029 | 0.0034 | 0.0042 | 0.0056 | 0.0072 | 78% |
| Y–F | 2.188 | 1 | 0.0029 | 0.0031 | 0.0036 | 0.0045 | 0.0061 | 0.0078 | 77% |
| Y–F | 2.195 | 1 | 0.0030 | 0.0031 | 0.0038 | 0.0047 | 0.0064 | 0.0083 | 85% |
| Y–F | 2.197 | 1 | 0.0031 | 0.0032 | 0.0039 | 0.0049 | 0.0067 | 0.0086 | 84% |
| Y–F | 2.236 | 1 | 0.0033 | 0.0035 | 0.0044 | 0.0056 | 0.0077 | 0.0100 | 86% |
| Y–F | 2.237 | 1 | 0.0032 | 0.0035 | 0.0045 | 0.0058 | 0.0081 | 0.0104 | 87% |
| Y–F | 2.267 | 1 | 0.0028 | 0.0031 | 0.0041 | 0.0053 | 0.0073 | 0.0094 | 78% |
| Y–F | 2.272 | 1 | 0.0027 | 0.0030 | 0.0039 | 0.0050 | 0.0069 | 0.0089 | 67% |
| Y–F | 2.273 | 1 | 0.0028 | 0.0032 | 0.0041 | 0.0053 | 0.0073 | 0.0095 | 77% |
| Y–F | 2.274 | 1 | 0.0029 | 0.0033 | 0.0043 | 0.0057 | 0.0079 | 0.0102 | 71% |
| Y–F | 2.288 | 1 | 0.0031 | 0.0035 | 0.0046 | 0.0061 | 0.0084 | 0.0109 | 71% |
| Y–F | 2.302 | 1 | 0.0028 | 0.0033 | 0.0045 | 0.0059 | 0.0082 | 0.0106 | 62% |
| Y–F | 2.309 | 1 | 0.0034 | 0.0037 | 0.0049 | 0.0064 | 0.0090 | 0.0117 | 82% |
| Y–F | 2.344 | 1 | 0.0036 | 0.0040 | 0.0054 | 0.0072 | 0.0102 | 0.0132 | 67% |
| Y–F | 2.359 | 1 | 0.0038 | 0.0043 | 0.0059 | 0.0079 | 0.0113 | 0.0147 | 65% |
| Y–F | 2.369 | 1 | 0.0039 | 0.0045 | 0.0063 | 0.0086 | 0.0122 | 0.0159 | 75% |

Where a shell is narrow, a measurement sees its thermal σ² and the static variance of its lengths added together. By kind, and split at any gap of over 0.2 Å, these are:

| Pair | Contacts in the primitive cell | Mean length (Å) | Static variance (Å²) | Thermal σ² at 20 K (Å²) | At 300 K | Range of lengths (Å) | Range of σ² at 300 K |
| --- | --- | --- | --- | --- | --- | --- | --- |
| Si–F | 16 | 1.651 | 0.0036 | 0.0020 | 0.0023 | 1.550 to 1.714 | 0.0015 to 0.0029 |
| Se–F | 12 | 1.754 | 0.0116 | 0.0019 | 0.0023 | 1.666 to 1.988 | 0.0015 to 0.0047 |
| Y–F | 16 | 2.268 | 0.0034 | 0.0031 | 0.0058 | 2.175 to 2.369 | 0.0042 to 0.0086 |

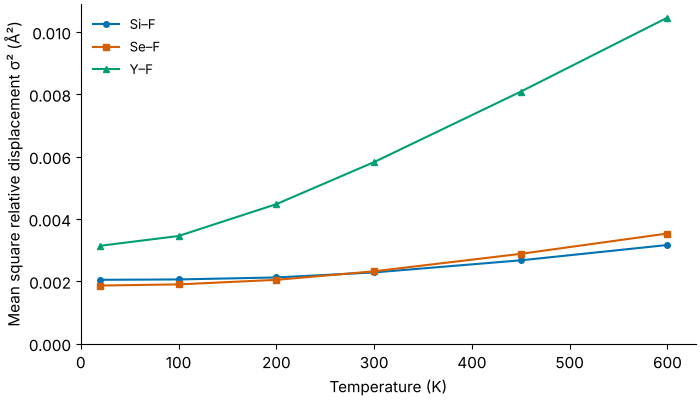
The mean σ² of each kind of near contact in F1. A stiff bond has a small value that rises slowly.

#### Pair distribution

Every pair within 13.5 Å adds a Gaussian of variance σ² at its distance. With ρᵢⱼ(r) the pairs of two elements per Å and per atom, each counted from both of its atoms, ρ the atoms per Å³ and w an element's weight, G(r) = Σ wᵢ·wⱼ·ρᵢⱼ(r)/(⟨w⟩²·r) − 4πr·ρ. Here ρ = 1/14.506. For X-rays w is taken as the atomic number, and for neutrons it is the natural element's scattering length in pymatgen's table. At 300 K, in 1/Å²:

| r (Å) | X-rays | neutrons |
| --- | --- | --- |
| 1.20 | −1.04 | −1.04 |
| 1.30 | −1.13 | −1.13 |
| 1.40 | −1.21 | −1.21 |
| 1.50 | −0.86 | −0.89 |
| 1.60 | 0.54 | 0.24 |
| 1.70 | 3.84 | 2.76 |
| 1.80 | −0.14 | −0.49 |
| 1.90 | −1.06 | −1.22 |
| 2.00 | −1.22 | −1.37 |
| 2.10 | −0.97 | −1.28 |
| 2.20 | 1.06 | 0.15 |
| 2.30 | 2.10 | 2.08 |
| 2.40 | 1.30 | 2.78 |
| 2.50 | −0.15 | 1.08 |
| 2.60 | −0.73 | 0.14 |
| 2.70 | −0.78 | 0.14 |
| 2.80 | −0.81 | 0.22 |
| 2.90 | −1.08 | −0.13 |
| 3.00 | −1.39 | −0.61 |
| 3.10 | −1.59 | −0.99 |
| 3.20 | −1.39 | −1.13 |
| 3.30 | −1.05 | −0.89 |
| 3.40 | −1.26 | −0.84 |
| 3.50 | −0.92 | −0.95 |
| 3.60 | −0.15 | −0.60 |
| 3.70 | −0.31 | −0.52 |
| 3.80 | 0.72 | −0.32 |
| 3.90 | 1.08 | −0.19 |
| 4.00 | 0.92 | −0.09 |
| 4.10 | 0.93 | 0.19 |
| 4.20 | 1.14 | 0.64 |
| 4.30 | 1.12 | 0.87 |
| 4.40 | 0.83 | 0.77 |
| 4.50 | 0.69 | 0.71 |
| 4.60 | 0.60 | 0.70 |
| 4.70 | 0.23 | 0.54 |
| 4.80 | 0.03 | 0.47 |
| 4.90 | 0.13 | 0.56 |
| 5.00 | 0.10 | 0.48 |
| 5.10 | −0.34 | 0.05 |
| 5.20 | −0.76 | −0.48 |
| 5.30 | −0.76 | −0.72 |
| 5.40 | −0.37 | −0.57 |
| 5.50 | 0.06 | −0.31 |
| 5.60 | 0.33 | −0.12 |
| 5.70 | 0.08 | −0.12 |
| 5.80 | −0.25 | −0.19 |
| 5.90 | −0.08 | −0.02 |
| 6.00 | 0.26 | 0.18 |
| 6.10 | 0.40 | 0.29 |
| 6.20 | 0.42 | 0.32 |
| 6.30 | 0.20 | 0.23 |
| 6.40 | −0.14 | 0.10 |
| 6.50 | −0.28 | 0.06 |
| 6.60 | −0.33 | 0.03 |
| 6.70 | −0.45 | −0.10 |
| 6.80 | −0.50 | −0.28 |
| 6.90 | −0.36 | −0.31 |
| 7.00 | −0.02 | −0.12 |
| 7.10 | 0.12 | 0.02 |
| 7.20 | −0.11 | −0.01 |
| 7.30 | −0.21 | −0.04 |
| 7.40 | −0.06 | 0.01 |
| 7.50 | 0.33 | 0.17 |
| 7.60 | 0.81 | 0.37 |
| 7.70 | 0.62 | 0.32 |
| 7.80 | 0.34 | 0.20 |
| 7.90 | 0.42 | 0.24 |
| 8.00 | 0.46 | 0.24 |

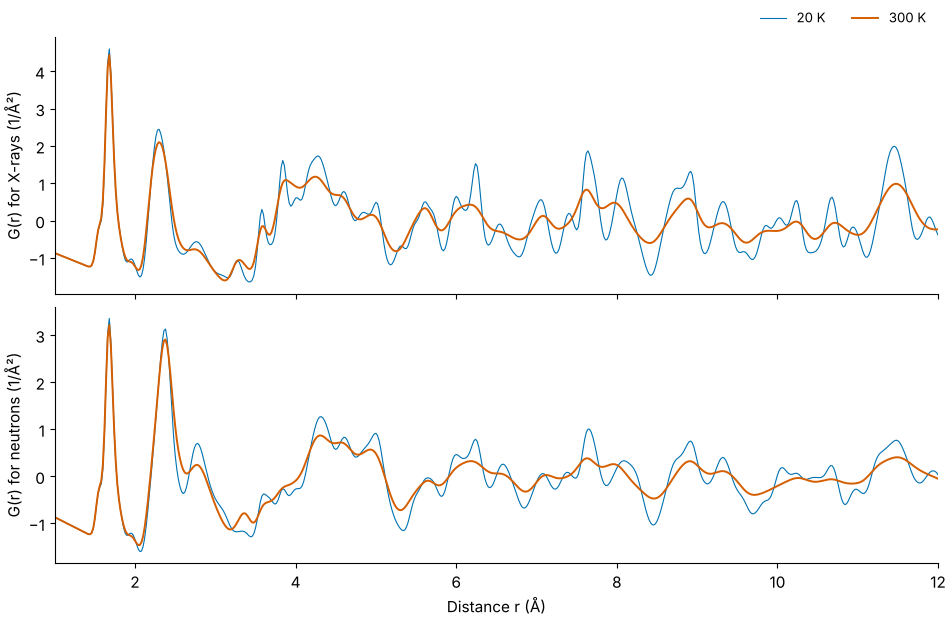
The reduced pair distribution function of F1 at 20 and 300 K, weighted for X-rays and for neutrons. The peaks' widths come from harmonic vibration alone, with no instrument's blur.

#### Kinetic energies and isotopes

An atom's kinetic energy K is half of its share of every mode's energy, and its mean force constant is its mass times its mean square angular frequency. K exceeds the classical 3kT/2 by an amount that, when hot, goes as the force constant over the mass, so among one element's sites the stiffest draws the heavy isotopes most. Modes too soft to count elsewhere are given their classical energy here. For a nominal isotope one unit heavier than the element's mean mass m, whether or not it has one, ln β = (K/kT − 3/2)/(m + 1), to first order in the mass. For the first site below at 300 K that is (51.728/25.852 − 1.5)/(19.00 + 1) = 25.05×10⁻³. Between two phases at equilibrium the difference of their 1000 ln β is the vibrational part of the fractionation, per thousand. In the heaviest elements the nucleus's size matters more.

| Element | Atoms | Nearest neighbour (Å) | K at 20 K (meV) | K at 300 K | K at 600 K | Force constant (N/m) | 1000 ln β at 300 K | At 600 K |
| --- | --- | --- | --- | --- | --- | --- | --- | --- |
| F | 1 | 1.668 | 33.790 | 51.728 | 84.777 | 227 | 25.05 | 6.98 |
| F | 1 | 1.808 | 25.730 | 46.642 | 81.742 | 129 | 15.21 | 4.05 |
| F | 1 | 1.671 | 33.154 | 51.402 | 84.579 | 221 | 24.42 | 6.79 |
| F | 1 | 1.714 | 33.688 | 49.770 | 83.443 | 182 | 21.26 | 5.69 |
| F | 1 | 1.667 | 33.977 | 51.752 | 84.789 | 228 | 25.10 | 7.00 |
| F | 1 | 1.556 | 32.097 | 52.231 | 85.389 | 252 | 26.02 | 7.58 |
| F | 1 | 1.679 | 33.850 | 51.584 | 84.650 | 223 | 24.77 | 6.86 |
| F | 1 | 1.941 | 25.381 | 45.589 | 81.129 | 110 | 13.17 | 3.46 |
| F | 1 | 1.692 | 35.220 | 50.795 | 84.034 | 201 | 23.24 | 6.26 |
| F | 1 | 1.644 | 34.184 | 50.886 | 84.191 | 207 | 23.42 | 6.42 |
| F | 1 | 1.634 | 33.891 | 50.968 | 84.269 | 210 | 23.58 | 6.49 |
| F | 1 | 1.707 | 34.286 | 50.358 | 83.790 | 193 | 22.40 | 6.03 |
| F | 1 | 1.553 | 31.803 | 52.456 | 85.557 | 258 | 26.46 | 7.74 |
| F | 1 | 1.550 | 32.738 | 52.650 | 85.676 | 262 | 26.83 | 7.85 |
| F | 1 | 1.754 | 28.138 | 48.083 | 82.578 | 156 | 18.00 | 4.86 |
| F | 1 | 1.553 | 32.642 | 52.522 | 85.573 | 259 | 26.58 | 7.75 |
| F | 1 | 1.671 | 32.702 | 51.457 | 84.627 | 223 | 24.52 | 6.84 |
| F | 1 | 1.817 | 25.676 | 46.437 | 81.621 | 125 | 14.81 | 3.93 |
| F | 1 | 2.175 | 27.653 | 46.028 | 81.333 | 115 | 14.02 | 3.65 |
| F | 1 | 1.666 | 33.768 | 51.691 | 84.754 | 226 | 24.98 | 6.96 |
| F | 1 | 1.988 | 25.842 | 45.387 | 80.998 | 105 | 12.78 | 3.33 |
| F | 1 | 1.722 | 29.612 | 49.229 | 83.271 | 178 | 20.21 | 5.53 |
| F | 1 | 1.681 | 33.609 | 50.268 | 83.785 | 194 | 22.22 | 6.02 |
| F | 1 | 1.680 | 33.737 | 50.318 | 83.818 | 195 | 22.32 | 6.06 |
| F | 1 | 2.188 | 27.809 | 46.027 | 81.328 | 115 | 14.02 | 3.65 |
| F | 1 | 1.705 | 33.499 | 49.908 | 83.536 | 185 | 21.53 | 5.78 |
| F | 1 | 1.692 | 35.354 | 50.830 | 84.055 | 201 | 23.31 | 6.28 |
| F | 1 | 1.684 | 34.278 | 50.530 | 83.919 | 198 | 22.73 | 6.15 |
| F | 1 | 1.687 | 35.828 | 51.149 | 84.235 | 207 | 23.93 | 6.46 |
| F | 1 | 1.692 | 34.049 | 50.282 | 83.766 | 193 | 22.25 | 6.01 |
| Si | 1 | 1.550 | 57.769 | 70.631 | 96.951 | 944 | 42.36 | 12.90 |
| Si | 1 | 1.644 | 54.321 | 64.032 | 91.860 | 670 | 33.59 | 9.51 |
| Si | 1 | 1.634 | 53.982 | 63.774 | 91.703 | 662 | 33.24 | 9.41 |
| Se | 1 | 1.671 | 24.967 | 47.561 | 82.391 | 629 | 4.25 | 1.17 |
| Se | 1 | 1.668 | 24.795 | 47.442 | 82.342 | 624 | 4.19 | 1.16 |
| Se | 1 | 1.666 | 24.212 | 47.496 | 82.403 | 633 | 4.22 | 1.17 |
| Y | 1 | 2.188 | 18.907 | 42.559 | 79.509 | 279 | 1.63 | 0.42 |
| Y | 1 | 2.175 | 18.970 | 42.600 | 79.532 | 282 | 1.64 | 0.43 |

### Limits

As a test, six supercells were drawn from the harmonic phonons' own distribution of displacements, with zero-point motion. This is the rms force that the harmonic constants miss in them, as a share of the whole, at the first of 100, 300 and 600 K where it passes 40%. The test's supercell is smaller than the phonons', and has harmonic constants of its own. A large share need not shift an element's mean frequency much.

| T (K) | All atoms of F1 | F | Si | Se | Y |
| --- | --- | --- | --- | --- | --- |
| 300 | 50% | 55% | 33% | 49% | 31% |

The motion is harmonic, so the peaks are symmetric. These values have no error bar of their own. With the force constants interpolated between the supercell's own wave vectors, F1 has imaginary modes down to 0.22i THz, which are left out of any sum that meets them. At q = (−1/8, 0, 1/8) in the conventional cell's reciprocal axes, interpolation gives 0.22i THz, and a supercell that holds that wave vector gives 0.26 THz. So that mode is an artefact of the interpolation. In F1 50% of the rms force at 300 K isn't harmonic, so its values at that temperature and above are rough. No separate long-range electric term is added to the phonons, so the splitting of longitudinal from transverse optical modes is missing at Γ and rough near it.

Further known sources of error: the form of the fit or interpolation.

## Optical properties of Y2Si3Se3F30 in polymorph F1

Values are for ordering F1-1 (P1) alone. It stands for 100% of this polymorph's weight at 300 K, which includes any orderings that have no DFT of their own.

#### Set-up

The cell has 38 atoms, and these vectors in Å, which fix the axes x, y and z and all fractional coordinates: a₁ = (6.2409, -0.0101, -0.0266); a₂ = (1.3475, 7.4864, -0.0815); a₃ = (0.9880, 0.9247, 11.4760). The ground state is that of r²SCAN+rVV10 in VASP, at 600 eV on a 4×3×2 mesh, with 262 valence electrons.

```
       N       E                     dE             d eps       ncg     rms          rms(c)
DAV:   1    -0.307330079311E+03   -0.30733E+03   -0.61028E+00  6720   0.180E+01    0.434E+00
DAV:   2    -0.307225099368E+03    0.10498E+00   -0.80184E-01  7000   0.631E+00    0.313E+00
DAV:   3    -0.307214663175E+03    0.10436E-01   -0.91981E-02  6910   0.158E+00    0.147E+00
DAV:   4    -0.307212184041E+03    0.24791E-02   -0.16312E-02  7300   0.101E+00    0.506E-01
DAV:   5    -0.307209841595E+03    0.23424E-02   -0.36481E-03  7340   0.492E-01    0.148E-01
DAV:   6    -0.307209477168E+03    0.36443E-03   -0.22120E-03  7450   0.280E-01    0.112E-01
DAV:   7    -0.307209170929E+03    0.30624E-03   -0.44482E-04  8390   0.251E-01    0.398E-02
DAV:   8    -0.307209171717E+03   -0.78888E-06   -0.51609E-04  7130   0.135E-01    0.357E-02
DAV:   9    -0.307209140958E+03    0.30759E-04   -0.39936E-05  5160   0.702E-02    0.258E-02
DAV:  10    -0.307209148854E+03   -0.78957E-05   -0.62733E-05  5850   0.603E-02
   1 F= -.30720915E+03 E0= -.30720915E+03  d E =-.716353E-38
```

Its density was then held while many empty bands were found on other meshes. ε₂ is the sum of the squared dipoles of all the vertical transitions at each energy, integrated by tetrahedra, and ε₁ follows from it by the Kramers–Kronig relation. This treats electrons and holes as independent, so it has no excitons, no local fields and no transitions that need a phonon. These are the optical run's main settings.

```
ENCUT = 600
NBANDS = 291
ISMEAR = -5
SIGMA = 0.03
METAGGA = R2SCAN
LUSE_VDW = True
BPARAM = 11.95
CPARAM = 0.0093
ICHARG = 11
LOPTICS = True
OMEGAMAX = 120
NEDOS = 12001
CSHIFT = 1e-06
```

#### Convergence

On the 3×3×2 mesh VASP's real part begins with the static tensor:

```
  frequency dependent      REAL DIELECTRIC FUNCTION (independent particle, no local field effects) density-density
     E(ev)        X           Y           Z          XY          YZ          ZX
    0.000000    2.071355    2.213344    2.120216    0.001596   -0.020573    0.046575
```

On the 4×4×3 mesh VASP's real part begins with the static tensor:

```
  frequency dependent      REAL DIELECTRIC FUNCTION (independent particle, no local field effects) density-density
     E(ev)        X           Y           Z          XY          YZ          ZX
    0.000000    2.070338    2.205983    2.116814    0.002898   -0.018391    0.045597
```

| Mesh | Distinct points | Bands | Complete to (eV) | Least direct gap (eV) | ε₁(0) along x | Along y | Along z | Mean |
| --- | --- | --- | --- | --- | --- | --- | --- | --- |
| 3×3×2 | 10 | 300 | 29.67 | 5.609 | 2.071 | 2.213 | 2.120 | 2.135 |
| 4×4×3 | 26 | 300 | 29.53 | 5.609 | 2.070 | 2.206 | 2.117 | 2.131 |

A run is complete up to its top band's lowest level, measured from the valence top. VASP rounds the number of bands up to suit its processors, so two meshes can have unlike numbers. The finer mesh is the one used from here on. As a check, the static limit was also summed directly from the dipoles at the mesh's points, as ε = 1 + (8π e²/V) Σ w r²/ΔE, where r² is the squared dipole as a mean over x, y and z, with e² = 14.400 eV Å, V = 536.98 Å³ and w each point's weight with its spins. That gives 2.130, against 2.131 from VASP. Up to 27 eV, where both runs are complete, this sum is 2.045 on the coarser mesh and 2.045 on the finer. The table shows how this sum and the oscillator strengths build up with the transitions' energy.

| Up to (eV) | ε₁(0) so far | Electrons' worth of strength |
| --- | --- | --- |
| 6 | 1.027 | 0.35 |
| 7 | 1.088 | 1.34 |
| 8 | 1.185 | 3.46 |
| 9 | 1.275 | 5.92 |
| 10 | 1.350 | 8.57 |
| 11 | 1.427 | 11.89 |
| 12 | 1.521 | 16.73 |
| 13 | 1.593 | 21.05 |
| 14 | 1.645 | 24.78 |
| 16 | 1.711 | 30.56 |
| 18 | 1.783 | 38.70 |
| 20 | 1.861 | 49.67 |
| 22 | 1.938 | 62.82 |
| 24 | 1.991 | 73.61 |
| 26 | 2.030 | 83.06 |
| 28 | 2.065 | 93.29 |
| 30 | 2.103 | 105.59 |
| all | 2.130 | 117.68 |

A complete set of bands would give about the cell's 262 electrons, so 144 are missing, all in transitions above 29.53 eV. One electron's strength at the energy ΔE adds (4π e² ħ²/mV)/ΔE² = 2.57 eV²/ΔE² to the static permittivity. So the permittivity here is too low, by at most 144 × 2.57/29.53² = 0.42, and by less as far as those transitions lie higher.

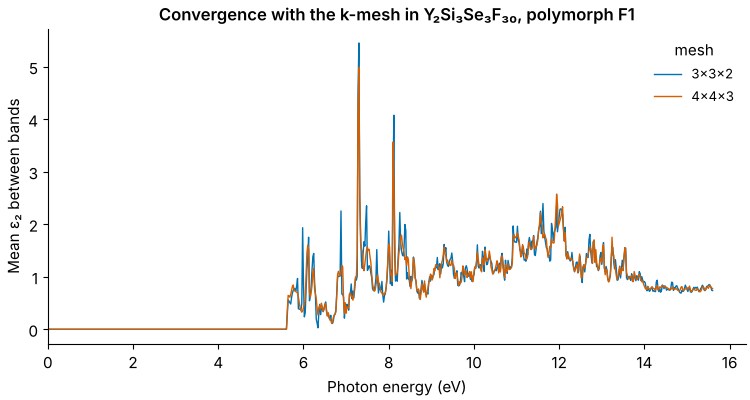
The mean ε₂ of transitions between bands on each k-mesh, as calculated, with no shift and no further smoothing.

#### The gap

The band edges were sought on the finer mesh and in a further run at the held density, at Γ and at the band edges' own points. These are VASP's levels in eV round the gap, where the edges and the least direct gap lie.

```
 k-point     2 :       0.0000    0.0000    0.5000
  band No.  band energies     occupation
    130      -2.3447      2.00000
    131      -1.8991      2.00000
    132       3.7099      0.00000
    133       3.8821      0.00000
 k-point     3 :       0.2500    0.0000    0.0000
  band No.  band energies     occupation
    130      -2.3513      2.00000
    131      -1.9136      2.00000
    132       3.7040      0.00000
    133       3.8262      0.00000
```

So r²SCAN+rVV10 has the valence top at (0, 0, 0.5) and the conduction bottom at (0.25, 0, 0), and its gap is 3.7040 − (-1.8991) = 5.603 eV. The least direct gap is 5.609 eV, at (0, 0, 0.5).

A semilocal functional tends to make gaps too narrow, so the levels were calculated again in the hybrid HSE06. A gap needs fewer k-points than a spectrum does. It was run at 500 eV on a 2×2×1 mesh, with the band edges' own points added at no weight where the mesh lacks them. r²SCAN was run first with the same settings and no rVV10, to give the starting orbitals and a gap to compare with.

```
 k-point     5 :       0.0000    0.0000    0.5000
  band No.  band energies     occupation
    130      -2.3456      2.00000
    131      -1.9015      2.00000
    132       3.7178      0.00000
    133       3.8887      0.00000
 k-point     6 :       0.2500    0.0000    0.0000
  band No.  band energies     occupation
    130      -2.3523      2.00000
    131      -1.9155      2.00000
    132       3.7127      0.00000
    133       3.8345      0.00000
```

Its gap is 3.7127 − (-1.9015) = 5.614 eV, and its least direct gap among these few points 5.619 eV. The hybrid then took these settings and cycles.

```
ENCUT = 500
NBANDS = 150
GGA = PE
LHFCALC = True
HFSCREEN = 0.20787
PRECFOCK = Fast
```

```
       N       E                     dE             d eps       ncg     rms          rms(c)
DAV:   1    -0.254816599061E+03   -0.25482E+03   -0.27644E+00  2400   0.941E+00    0.337E+00
DAV:   2    -0.254842275408E+03   -0.25676E-01   -0.18182E-01  2520   0.197E+00    0.249E+00
DAV:   3    -0.254834250428E+03    0.80250E-02   -0.13405E-02  2580   0.576E-01    0.184E+00
DAV:   4    -0.254830385845E+03    0.38646E-02   -0.44760E-03  1950   0.324E-01    0.138E+00
DAV:   5    -0.254828789170E+03    0.15967E-02   -0.23651E-03  1730   0.208E-01    0.104E+00
DAV:   6    -0.254828081917E+03    0.70725E-03   -0.92739E-04  1180   0.171E-01    0.781E-01
DAV:   7    -0.254827772480E+03    0.30944E-03   -0.77091E-04  1190   0.150E-01
   1 F= -.25482777E+03 E0= -.25482777E+03  d E =-.514432E-25
```

These are its levels at every point that was run.

```
 k-point     1 :       0.0000    0.0000    0.0000
  band No.  band energies     occupation
    130      -3.1722      2.00000
    131      -2.6217      2.00000
    132       4.1651      0.00000
    133       4.3626      0.00000
 k-point     2 :       0.5000    0.0000    0.0000
  band No.  band energies     occupation
    130      -3.2051      2.00000
    131      -2.6454      2.00000
    132       4.1703      0.00000
    133       4.2243      0.00000
 k-point     3 :       0.0000    0.5000    0.0000
  band No.  band energies     occupation
    130      -3.1397      2.00000
    131      -2.9902      2.00000
    132       4.2478      0.00000
    133       4.3752      0.00000
 k-point     4 :       0.5000    0.5000    0.0000
  band No.  band energies     occupation
    130      -3.2378      2.00000
    131      -2.9724      2.00000
    132       4.2005      0.00000
    133       4.3796      0.00000
 k-point     5 :       0.0000    0.0000    0.5000
  band No.  band energies     occupation
    130      -3.1808      2.00000
    131      -2.6177      2.00000
    132       4.1681      0.00000
    133       4.3603      0.00000
 k-point     6 :       0.2500    0.0000    0.0000
  band No.  band energies     occupation
    130      -3.1875      2.00000
    131      -2.6326      2.00000
    132       4.1627      0.00000
    133       4.2979      0.00000
```

The valence top lies at (0, 0, 0.5) and the conduction bottom at (0.25, 0, 0), so the gap is 4.1627 − (-2.6177) = 6.780 eV. Among these points the least direct gap is 6.786 eV, at (0, 0, 0.5). At the same settings the hybrid thus changes the gap by +1.166 eV. Those settings, with no rVV10, a lower cutoff and fewer points, take the gap from r²SCAN+rVV10's 5.603 to 5.614 eV, which no error bar here covers. Against the gap of the spectrum's own bands, HSE06's lies 6.7804 − 5.6031 = 1.1773 eV higher. Moving all their empty levels up by that puts their least direct gap at 5.609 + 1.177 = 6.79 eV.

For an error bar both were run again on a 2×1×1 mesh. First r²SCAN, then HSE06:

```
 k-point     3 :       0.0000    0.0000    0.5000
  band No.  band energies     occupation
    130      -2.3466      2.00000
    131      -1.8924      2.00000
    132       3.7144      0.00000
    133       3.8855      0.00000
 k-point     4 :       0.2500    0.0000    0.0000
  band No.  band energies     occupation
    130      -2.3537      2.00000
    131      -1.9060      2.00000
    132       3.7093      0.00000
    133       3.8311      0.00000
```

```
 k-point     1 :       0.0000    0.0000    0.0000
  band No.  band energies     occupation
    130      -3.1810      2.00000
    131      -2.6456      2.00000
    132       4.1760      0.00000
    133       4.3663      0.00000
 k-point     4 :       0.2500    0.0000    0.0000
  band No.  band energies     occupation
    130      -3.2208      2.00000
    131      -2.6806      2.00000
    132       4.1724      0.00000
    133       4.3022      0.00000
```

Here the gaps are 3.7093 − (-1.8924) = 5.602 eV and 4.1724 − (-2.6456) = 6.818 eV, so the hybrid's change is +1.216 eV. HSE06's gaps on the two meshes differ by |6.7804 − 6.8180| = 0.0376 eV.

Heavy atoms' orbitals make up part of the band edges, so r²SCAN was also run with spinors and spin–orbit coupling, self-consistently on a 2×2×1 mesh with the band edges' own points added. Without the coupling it gave edges that are already printed above. These are the edges with it, where each level holds one electron.

```
 k-point     5 :       0.0000    0.0000    0.5000
  band No.  band energies     occupation
    259      -2.3455      1.00000
    260      -2.3455      1.00000
    261      -1.9014      1.00000
    262      -1.9014      1.00000
    263       3.6947      0.00000
    264       3.6947      0.00000
    265       3.8710      0.00000
    266       3.8710      0.00000
 k-point     6 :       0.2500    0.0000    0.0000
  band No.  band energies     occupation
    259      -2.3533      1.00000
    260      -2.3512      1.00000
    261      -1.9162      1.00000
    262      -1.9144      1.00000
    263       3.6694      0.00000
    264       3.7087      0.00000
    265       3.8014      0.00000
    266       3.8357      0.00000
```

The gap goes from 3.7127 − (-1.9015) = 5.614 eV to 3.6694 − (-1.9014) = 5.571 eV, a change of -0.043 eV. Added to HSE06's gap, that gives 6.74 eV. The spectrum below leaves the coupling out.

#### Which transitions are allowed

A transition's oscillator strength along an axis is f = ΔE |r|² / (ħ²/2m), with r the dipole between its two states, read from VASP's file WAVEDER. It is added up over degenerate levels, for one spin. ħ²/2m is 3.810 eV Å². Here and below, physical constants are CODATA's. V1 is the highest filled band and C1 the lowest empty one. Here a transition counts as allowed if f reaches 0.05 along some axis, as forbidden if it stays under 0.001, and as weak in between. These are the lowest at the points of the further run, among those from at most the 11 highest filled bands to at most the 7 lowest empty ones, with r²SCAN+rVV10's own energies.

At (0, 0, 0.333):

| ΔE (eV) | From | To | r² along x, y, z (Å²) | f along x | f along y | f along z | Kind |
| --- | --- | --- | --- | --- | --- | --- | --- |
| 5.609 | V1 (F p 73%, Se s 14% and Se p 11%) | C1 (Se p 55% and F p 30%) | 0.0045, 0.4056, 0.0000 | 0.0066 | 0.5971 | 0.0000 | allowed |
| 5.783 | V1 (F p 73%, Se s 14% and Se p 11%) | C2 (Se p 53% and F p 33%) | 0.0049, 0.1656, 0.0340 | 0.0075 | 0.2514 | 0.0516 | allowed |
| 6.052 | V2 (F p 82%) | C1 (Se p 55% and F p 30%) | 0.0187, 0.0188, 0.0274 | 0.0297 | 0.0299 | 0.0436 | weak |
| 6.055 | V1 (F p 73%, Se s 14% and Se p 11%) | C3 (Se p 54% and F p 33%) | 0.1507, 0.0021, 0.0041 | 0.2395 | 0.0034 | 0.0065 | allowed |
| 6.134 | V3 (F p 94%) | C1 (Se p 55% and F p 30%) | 0.0001, 0.0013, 0.0014 | 0.0002 | 0.0020 | 0.0023 | weak |
| 6.226 | V2 (F p 82%) | C2 (Se p 53% and F p 33%) | 0.0379, 0.0180, 0.0559 | 0.0619 | 0.0294 | 0.0914 | allowed |
| 6.269 | V4 (F p 99%) | C1 (Se p 55% and F p 30%) | 0.0006, 0.0001, 0.0027 | 0.0010 | 0.0001 | 0.0045 | weak |
| 6.307 | V3 (F p 94%) | C2 (Se p 53% and F p 33%) | 0.0008, 0.0021, 0.0055 | 0.0012 | 0.0035 | 0.0092 | weak |
| 6.347 | V5 (F p 99%) | C1 (Se p 55% and F p 30%) | 0.0028, 0.0001, 0.0010 | 0.0047 | 0.0001 | 0.0017 | weak |
| 6.427 | V6 (F p 95%) | C1 (Se p 55% and F p 30%) | 0.0001, 0.0074, 0.0002 | 0.0002 | 0.0125 | 0.0004 | weak |
| 6.442 | V4 (F p 99%) | C2 (Se p 53% and F p 33%) | 0.0004, 0.0001, 0.0020 | 0.0007 | 0.0001 | 0.0035 | weak |
| 6.463 | V7 (F p 91%) | C1 (Se p 55% and F p 30%) | 0.0019, 0.0173, 0.0000 | 0.0033 | 0.0294 | 0.0001 | weak |

At (0, 0, 0.5):

| ΔE (eV) | From | To | r² along x, y, z (Å²) | f along x | f along y | f along z | Kind |
| --- | --- | --- | --- | --- | --- | --- | --- |
| 5.609 | V1 (F p 73%, Se s 14% and Se p 10%) | C1 (Se p 55% and F p 30%) | 0.0046, 0.4039, 0.0000 | 0.0068 | 0.5947 | 0.0000 | allowed |
| 5.781 | V1 (F p 73%, Se s 14% and Se p 10%) | C2 (Se p 53% and F p 33%) | 0.0046, 0.1659, 0.0350 | 0.0069 | 0.2517 | 0.0532 | allowed |
| 6.053 | V1 (F p 73%, Se s 14% and Se p 10%) | C3 (Se p 54% and F p 33%) | 0.1508, 0.0022, 0.0040 | 0.2396 | 0.0036 | 0.0063 | allowed |
| 6.055 | V2 (F p 82%) | C1 (Se p 55% and F p 30%) | 0.0183, 0.0202, 0.0275 | 0.0291 | 0.0321 | 0.0437 | weak |
| 6.135 | V3 (F p 94%) | C1 (Se p 55% and F p 30%) | 0.0001, 0.0016, 0.0007 | 0.0002 | 0.0026 | 0.0011 | weak |
| 6.227 | V2 (F p 82%) | C2 (Se p 53% and F p 33%) | 0.0381, 0.0167, 0.0526 | 0.0623 | 0.0273 | 0.0860 | allowed |
| 6.268 | V4 (F p 99%) | C1 (Se p 55% and F p 30%) | 0.0008, 0.0001, 0.0036 | 0.0014 | 0.0002 | 0.0060 | weak |
| 6.307 | V3 (F p 94%) | C2 (Se p 53% and F p 33%) | 0.0008, 0.0021, 0.0073 | 0.0013 | 0.0036 | 0.0120 | weak |
| 6.348 | V5 (F p 99%) | C1 (Se p 55% and F p 30%) | 0.0037, 0.0000, 0.0008 | 0.0061 | 0.0000 | 0.0014 | weak |
| 6.425 | V6 (F p 94%) | C1 (Se p 55% and F p 30%) | 0.0001, 0.0103, 0.0001 | 0.0001 | 0.0174 | 0.0002 | weak |
| 6.441 | V4 (F p 99%) | C2 (Se p 53% and F p 33%) | 0.0001, 0.0001, 0.0006 | 0.0002 | 0.0002 | 0.0010 | weak |
| 6.461 | V7 (F p 92%) | C1 (Se p 55% and F p 30%) | 0.0021, 0.0141, 0.0000 | 0.0035 | 0.0240 | 0.0000 | weak |

At (0.25, 0, 0):

| ΔE (eV) | From | To | r² along x, y, z (Å²) | f along x | f along y | f along z | Kind |
| --- | --- | --- | --- | --- | --- | --- | --- |
| 5.618 | V1 (F p 73%, Se s 14% and Se p 10%) | C1 (Se p 55% and F p 30%) | 0.0073, 0.3669, 0.0007 | 0.0108 | 0.5409 | 0.0011 | allowed |
| 5.740 | V1 (F p 73%, Se s 14% and Se p 10%) | C2 (Se p 54% and F p 32%) | 0.0161, 0.1973, 0.0292 | 0.0243 | 0.2973 | 0.0440 | allowed |
| 6.004 | V1 (F p 73%, Se s 14% and Se p 10%) | C3 (Se p 53% and F p 32%) | 0.1461, 0.0025, 0.0052 | 0.2302 | 0.0040 | 0.0082 | allowed |
| 6.055 | V2 (F p 82%) | C1 (Se p 55% and F p 30%) | 0.0308, 0.0141, 0.0340 | 0.0489 | 0.0225 | 0.0541 | allowed |
| 6.122 | V3 (F p 95%) | C1 (Se p 55% and F p 30%) | 0.0000, 0.0004, 0.0016 | 0.0000 | 0.0006 | 0.0025 | weak |
| 6.178 | V2 (F p 82%) | C2 (Se p 54% and F p 32%) | 0.0320, 0.0216, 0.0501 | 0.0519 | 0.0350 | 0.0813 | allowed |
| 6.245 | V3 (F p 95%) | C2 (Se p 54% and F p 32%) | 0.0007, 0.0027, 0.0008 | 0.0011 | 0.0044 | 0.0014 | weak |
| 6.263 | V4 (F p 99%) | C1 (Se p 55% and F p 30%) | 0.0000, 0.0010, 0.0001 | 0.0001 | 0.0016 | 0.0001 | weak |
| 6.351 | V5 (F p 98%) | C1 (Se p 55% and F p 30%) | 0.0015, 0.0001, 0.0023 | 0.0025 | 0.0002 | 0.0039 | weak |
| 6.385 | V4 (F p 99%) | C2 (Se p 54% and F p 32%) | 0.0006, 0.0001, 0.0035 | 0.0010 | 0.0002 | 0.0058 | weak |
| 6.415 | V6 (F p 88%) | C1 (Se p 55% and F p 30%) | 0.0003, 0.0212, 0.0058 | 0.0005 | 0.0357 | 0.0097 | weak |
| 6.442 | V2 (F p 82%) | C3 (Se p 53% and F p 32%) | 0.0090, 0.0004, 0.0005 | 0.0153 | 0.0006 | 0.0008 | weak |

At Γ:

| ΔE (eV) | From | To | r² along x, y, z (Å²) | f along x | f along y | f along z | Kind |
| --- | --- | --- | --- | --- | --- | --- | --- |
| 5.610 | V1 (F p 73%, Se s 14% and Se p 11%) | C1 (Se p 55% and F p 30%) | 0.0042, 0.4106, 0.0000 | 0.0062 | 0.6047 | 0.0000 | allowed |
| 5.787 | V1 (F p 73%, Se s 14% and Se p 11%) | C2 (Se p 53% and F p 33%) | 0.0060, 0.1647, 0.0309 | 0.0092 | 0.2502 | 0.0470 | allowed |
| 6.045 | V2 (F p 82%) | C1 (Se p 55% and F p 30%) | 0.0197, 0.0145, 0.0274 | 0.0312 | 0.0231 | 0.0435 | weak |
| 6.059 | V1 (F p 73%, Se s 14% and Se p 11%) | C3 (Se p 54% and F p 33%) | 0.1505, 0.0018, 0.0043 | 0.2393 | 0.0029 | 0.0068 | allowed |
| 6.131 | V3 (F p 95%) | C1 (Se p 55% and F p 30%) | 0.0001, 0.0003, 0.0034 | 0.0001 | 0.0005 | 0.0055 | weak |
| 6.222 | V2 (F p 82%) | C2 (Se p 53% and F p 33%) | 0.0374, 0.0216, 0.0654 | 0.0611 | 0.0353 | 0.1068 | allowed |
| 6.269 | V4 (F p 99%) | C1 (Se p 55% and F p 30%) | 0.0000, 0.0000, 0.0001 | 0.0000 | 0.0000 | 0.0002 | forbidden |
| 6.308 | V3 (F p 95%) | C2 (Se p 53% and F p 33%) | 0.0006, 0.0020, 0.0008 | 0.0010 | 0.0033 | 0.0013 | weak |
| 6.343 | V5 (F p 99%) | C1 (Se p 55% and F p 30%) | 0.0006, 0.0001, 0.0015 | 0.0010 | 0.0002 | 0.0024 | weak |
| 6.431 | V6 (F p 98%) | C1 (Se p 55% and F p 30%) | 0.0004, 0.0001, 0.0011 | 0.0006 | 0.0001 | 0.0019 | weak |
| 6.446 | V4 (F p 99%) | C2 (Se p 53% and F p 33%) | 0.0013, 0.0000, 0.0062 | 0.0021 | 0.0001 | 0.0106 | weak |
| 6.475 | V7 (F p 87%) | C1 (Se p 55% and F p 30%) | 0.0013, 0.0279, 0.0005 | 0.0023 | 0.0474 | 0.0009 | weak |

The lowest transition, at (0, 0, 0.333), goes from F p 73%, Se s 14% and Se p 11% to Se p 55% and F p 30%. It is allowed, with f = 0.597 along y.

#### The spectrum

These are rows of VASP's imaginary part, every 0.1 eV and then every 0.5, on the 4×4×3 mesh, from just under the gap, before any shift.

```
  frequency dependent IMAGINARY DIELECTRIC FUNCTION (independent particle, no local field effects) density-density
     E(ev)      X         Y         Z        XY        YZ        ZX
    5.400000    0.000000    0.000000    0.000000    0.000000    0.000000    0.000000
    5.500000    0.000000    0.000000    0.000000    0.000000    0.000000    0.000000
    5.600000    0.000000    0.000000    0.000000    0.000000    0.000000    0.000000
    5.700000    0.057655    1.867726    0.052658    0.249143   -0.007865    0.029304
    5.800000    0.132384    1.841111    0.228095    0.365504    0.393617    0.143462
    5.900000    0.117302    1.267838    0.182890    0.195900    0.254753    0.115720
    6.000000    0.593117    0.548515    0.099921    0.026783    0.155147   -0.045614
    6.100000    2.455086    0.605855    1.650563    0.776704    0.888925    1.180748
    6.200000    1.296484    0.397715    0.772637    0.258103    0.469936    0.211466
    6.300000    0.948516    0.436344    0.316996    0.066088    0.245910   -0.203366
    6.400000    0.136604    0.666475    0.249454    0.212789    0.134211    0.117044
    6.500000    0.302318    0.795981    0.321573    0.161710    0.307250    0.034239
    6.600000    0.283353    0.324636    0.137338    0.073760    0.150079    0.048838
    6.700000    0.415924    0.179182    0.092503   -0.004927    0.036113   -0.042303
    6.800000    1.155458    1.794519    0.327473   -0.870127   -0.136440    0.083090
    6.900000    1.026342    2.045750    0.631034    0.095203    0.413117    0.101183
    7.000000    0.169917    0.241920    0.175428   -0.039660   -0.020855   -0.031398
    7.100000    0.429479    0.465269    0.683573   -0.171079   -0.139235    0.276571
    7.200000    0.542699    1.092769    0.898087   -0.216285   -0.198206    0.271039
    7.300000    1.156307   11.976253    3.199208   -2.266390   -4.840544    1.205023
    7.400000    0.893502    1.255320    1.270598   -0.527506   -0.748137    0.657246
    7.500000    1.395178    1.420324    1.908013   -0.470850   -0.838249    1.061848
    7.600000    1.094920    0.809383    1.211350    0.020542   -0.324256    0.496407
    7.700000    0.663480    0.967356    0.909782    0.138362   -0.283079    0.091180
    7.800000    0.603171    0.622931    1.007648   -0.056144   -0.214051    0.250557
    7.900000    0.506391    0.602737    0.904706   -0.062835   -0.093355    0.137401
    8.000000    0.576735    1.532984    2.730461    0.482231   -1.366639   -0.585021
    8.100000    1.789040    3.547326    8.356730    2.081617   -4.257808   -3.041955
    8.200000    0.475672    1.188118    1.419304    0.283806   -0.049291    0.117708
    8.300000    0.664750    1.873446    2.708169    0.429137    0.091304    0.524955
    8.400000    0.693626    1.926503    1.617428    0.479736    0.163859    0.253076
    8.500000    0.661860    0.972283    1.241749    0.053548   -0.052670    0.008606
    8.600000    0.691314    1.657297    1.321368    0.471556    0.182255   -0.030683
    8.700000    0.589793    0.946701    0.837036   -0.160390    0.175537   -0.022613
    8.800000    0.760360    0.928795    0.691916   -0.051436    0.052952   -0.073701
    8.900000    0.633831    0.867453    0.616117    0.038329    0.014752    0.110190
    9.000000    0.889892    1.195622    0.901182    0.149695   -0.103414    0.083250
    9.100000    1.142444    1.567150    1.026895    0.117874    0.004828    0.356768
    9.200000    0.855240    1.134707    0.898318   -0.077888    0.029218    0.236908
    9.300000    1.517839    2.146991    1.298549    0.114854   -0.021105    0.121083
    9.400000    1.241416    1.242183    1.155880   -0.082705   -0.147916    0.239919
    9.500000    0.855591    1.347678    1.394069    0.173396    0.076518    0.180782
    9.600000    0.975694    1.010827    1.222964    0.070112    0.096619    0.021167
    9.700000    1.016812    0.815645    0.907844   -0.115240   -0.100766    0.075583
    9.800000    1.200282    0.891243    1.243612    0.050180   -0.215235   -0.115017
    9.900000    0.952648    1.163637    1.225497   -0.031817   -0.319423    0.064768
   10.000000    0.785748    1.083610    1.415209   -0.079528    0.177068    0.248047
   10.100000    1.116099    1.562453    1.301237   -0.081600    0.318859    0.057338
   10.200000    1.414188    1.236621    1.535236   -0.084923    0.218929    0.149267
   10.300000    1.200301    1.195030    1.438889    0.238572    0.194261    0.194190
   10.400000    1.133308    1.118908    1.257948    0.143278    0.036915    0.227482
   10.500000    0.933710    1.150605    1.265307    0.021190   -0.026965    0.114510
   10.600000    1.196018    1.180800    1.379318   -0.011116   -0.089821    0.392305
   10.700000    1.012752    1.374350    1.054268   -0.057325    0.050402    0.155462
   10.800000    0.982939    1.562716    1.229667   -0.131110    0.061936    0.096716
   10.900000    1.020970    1.490581    1.163263   -0.156706   -0.065288    0.125867
   11.000000    1.943136    1.744431    1.591596   -0.010276    0.024051    0.362686
   11.100000    1.571146    1.427757    1.107288   -0.290331   -0.091904    0.289825
   11.200000    1.477062    1.615935    1.163557   -0.430823    0.129368   -0.050469
   11.300000    1.721813    1.890931    1.336367   -0.457497    0.269532   -0.408897
   11.400000    1.871068    2.253786    1.338003   -0.610480    0.193383   -0.458285
   11.500000    2.372261    1.465022    1.085243   -0.324410    0.108983   -0.187094
   11.600000    2.776904    1.954617    1.430133   -0.861026    0.304816   -0.563193
   11.700000    1.867670    1.667940    1.359482   -0.475844    0.096425   -0.271210
   11.800000    1.809122    1.245715    1.505355   -0.351476    0.093825   -0.089223
   11.900000    2.274333    1.392437    2.046495   -0.443085    0.182369   -0.291940
   12.000000    2.237407    1.130620    2.776544   -0.402891   -0.204915   -0.311520
   12.100000    1.773122    1.049276    2.902430   -0.206200   -0.082642   -0.380072
   12.200000    1.808060    0.900235    1.643466   -0.237721    0.162167   -0.326954
   12.300000    1.405376    0.943220    1.686308   -0.050973   -0.019055   -0.307749
   12.400000    0.987904    1.113341    1.264590   -0.037543   -0.169675    0.032422
   12.500000    1.206503    1.402526    1.136580    0.284690    0.037940   -0.039374
   12.600000    1.194609    1.047732    1.229678    0.144270   -0.009503    0.211214
   12.700000    1.930711    1.172372    1.409553    0.059114    0.031340    0.298408
   12.800000    1.241792    1.468419    1.378766    0.112517    0.402440    0.048900
   12.900000    1.113588    1.392769    1.105751    0.037838    0.013310    0.022613
   13.000000    1.456441    1.423680    0.864526   -0.138187    0.009357   -0.069642
   13.100000    1.247584    1.174922    0.963931   -0.009392   -0.014914   -0.000166
   13.200000    1.419196    1.038406    0.714896   -0.051107   -0.004112   -0.206723
   13.300000    1.797289    0.959817    0.788381   -0.092171   -0.000994   -0.319172
   13.400000    1.103125    0.982070    1.183956    0.170104   -0.128978   -0.284770
   13.500000    1.223176    1.142234    0.842018    0.143392   -0.092774    0.032842
   13.600000    0.968315    1.249598    0.883133    0.249018    0.008199    0.090984
   13.700000    1.175924    1.038018    0.887024    0.160140   -0.053643    0.086516
   13.800000    0.984811    0.966869    0.924350    0.127348   -0.027801    0.058917
   13.900000    0.960625    0.937550    1.085693    0.225457    0.098175    0.200982
   14.000000    0.844125    0.843165    0.749285    0.108219   -0.091896    0.066601
   14.100000    0.850041    0.822929    0.634583    0.177182   -0.049691   -0.021491
   14.200000    0.821191    0.844460    0.682838    0.127726   -0.025916   -0.015773
   14.300000    0.859028    0.913380    0.760660    0.145679    0.042245    0.000064
   14.400000    0.826971    0.892748    0.707105    0.103451    0.021338   -0.034669
   14.500000    0.773296    0.865617    0.767486    0.014751    0.015336   -0.062093
   14.600000    0.782223    0.824937    0.667030   -0.017480   -0.002006   -0.032785
   14.700000    0.768754    0.885251    0.621583   -0.003656   -0.007355    0.003047
   14.800000    0.798911    0.796279    0.627494    0.036010   -0.014996   -0.028703
   14.900000    0.802554    0.795222    0.643496    0.009549   -0.010112   -0.049061
   15.000000    0.839870    0.880293    0.668923   -0.019856    0.002841   -0.050450
   15.100000    0.704447    0.790913    0.647784    0.022331   -0.006552   -0.018646
   15.200000    0.714269    0.839710    0.671357    0.003181    0.000676   -0.002159
   15.300000    0.732177    0.728666    0.684536    0.089896   -0.051167   -0.039411
   15.400000    0.774246    0.806595    0.760423    0.140206   -0.075365   -0.044219
   15.500000    0.810020    0.766886    0.744704    0.095183   -0.032726   -0.062234
   15.600000    0.794897    0.728761    0.780674    0.065194   -0.026466   -0.014587
   16.000000    0.834601    0.745638    0.732502    0.031464    0.043892   -0.031702
   16.500000    0.881996    0.846041    0.868687   -0.026244    0.031543   -0.020786
   17.000000    0.920657    0.927707    0.997380   -0.010085   -0.020988    0.035790
   17.500000    0.960973    0.990793    1.042297   -0.005912    0.043947   -0.004800
   18.000000    1.186481    1.140339    1.204715   -0.061977   -0.009407   -0.061834
   18.500000    1.067868    1.089854    1.058332   -0.001790   -0.025700   -0.020930
   19.000000    1.156620    1.076252    1.201889   -0.054332   -0.046451    0.039569
   19.500000    1.222020    1.151792    1.273355   -0.056502   -0.008129    0.020028
   20.000000    1.222406    1.118789    1.263702   -0.098450    0.025950   -0.010752
   20.500000    1.296915    1.246249    1.236339   -0.016965    0.059829   -0.049915
   21.000000    1.363061    1.365300    1.252653    0.022813    0.022732   -0.045782
   21.500000    1.253887    1.288093    1.135324    0.060706    0.006688    0.004845
   22.000000    1.080790    1.162426    1.084546    0.033358    0.075426    0.011342
   22.500000    1.040389    0.980472    0.930218    0.030637   -0.019108    0.026341
   23.000000    0.963672    0.958479    0.917122    0.021820   -0.013014    0.044244
   23.500000    0.906196    0.853930    0.904510   -0.003864    0.029301   -0.023422
```

Every transition under 30 eV was moved up by the 1.177 eV that brings the gap to HSE06's, with its dipole kept, and ε₁ was found again. That takes the mean static permittivity from 2.13 to 2.03, with principal values from 1.96 to 2.10.

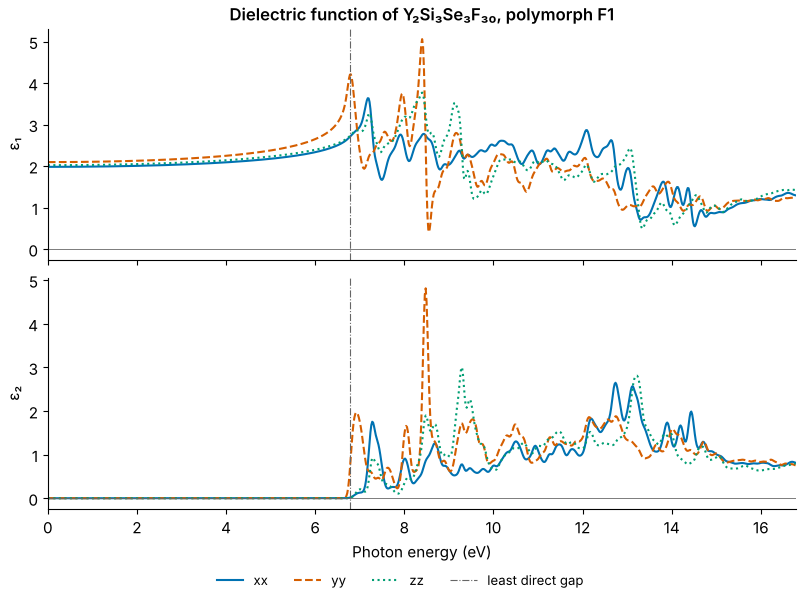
The real (top) and imaginary (bottom) diagonal parts of the dielectric tensor from independent transitions in r²SCAN+rVV10, moved up by 1.18 eV to HSE06's gap, smoothed by 0.05 eV.

The table gives the tensor that results, in the axes above, each value as a mean over 0.02 eV. The complex index is n + ik = √ε, the absorption coefficient is α = 4πk/λ, and the reflectance face on is |(√ε − 1)/(√ε + 1)|². In the table n, k and α are those of the mean of the tensor's diagonal, and R is the mean over its three principal polarisations.

| Energy (eV) | ε₁ xx | ε₁ yy | ε₁ zz | ε₁ xy | ε₁ xz | ε₁ yz | ε₂ xx | ε₂ yy | ε₂ zz | ε₂ xy | ε₂ xz | ε₂ yz | n | k | α (1/µm) | R (%) |
| --- | --- | --- | --- | --- | --- | --- | --- | --- | --- | --- | --- | --- | --- | --- | --- | --- |
| 0.0 | 1.98 | 2.09 | 2.02 | 0.00 | 0.04 | -0.02 | 0.00 | 0.00 | 0.00 | 0.00 | 0.00 | 0.00 | 1.425 | 0.000 | 0.00 | 3.1 |
| 0.5 | 1.98 | 2.10 | 2.02 | 0.00 | 0.04 | -0.02 | 0.00 | 0.00 | 0.00 | 0.00 | 0.00 | 0.00 | 1.426 | 0.000 | 0.00 | 3.1 |
| 1.0 | 1.99 | 2.10 | 2.03 | 0.00 | 0.04 | -0.02 | 0.00 | 0.00 | 0.00 | 0.00 | 0.00 | 0.00 | 1.428 | 0.000 | 0.00 | 3.1 |
| 1.5 | 1.99 | 2.11 | 2.03 | 0.00 | 0.04 | -0.02 | 0.00 | 0.00 | 0.00 | 0.00 | 0.00 | 0.00 | 1.431 | 0.000 | 0.00 | 3.1 |
| 2.0 | 2.00 | 2.13 | 2.05 | 0.00 | 0.04 | -0.02 | 0.00 | 0.00 | 0.00 | 0.00 | 0.00 | 0.00 | 1.435 | 0.000 | 0.00 | 3.2 |
| 2.5 | 2.02 | 2.15 | 2.06 | 0.00 | 0.04 | -0.02 | 0.00 | 0.00 | 0.00 | 0.00 | 0.00 | 0.00 | 1.441 | 0.000 | 0.00 | 3.3 |
| 3.0 | 2.04 | 2.17 | 2.08 | 0.00 | 0.05 | -0.02 | 0.00 | 0.00 | 0.00 | 0.00 | 0.00 | 0.00 | 1.448 | 0.000 | 0.00 | 3.4 |
| 3.5 | 2.06 | 2.20 | 2.11 | 0.00 | 0.05 | -0.02 | 0.00 | 0.00 | 0.00 | 0.00 | 0.00 | 0.00 | 1.457 | 0.000 | 0.00 | 3.5 |
| 4.0 | 2.09 | 2.25 | 2.14 | 0.01 | 0.05 | -0.02 | 0.00 | 0.00 | 0.00 | 0.00 | 0.00 | 0.00 | 1.469 | 0.000 | 0.00 | 3.6 |
| 4.5 | 2.13 | 2.30 | 2.18 | 0.01 | 0.06 | -0.02 | 0.00 | 0.00 | 0.00 | 0.00 | 0.00 | 0.00 | 1.484 | 0.000 | 0.00 | 3.8 |
| 5.0 | 2.17 | 2.38 | 2.23 | 0.01 | 0.06 | -0.02 | 0.00 | 0.00 | 0.00 | 0.00 | 0.00 | 0.00 | 1.503 | 0.000 | 0.00 | 4.0 |
| 5.5 | 2.24 | 2.48 | 2.30 | 0.02 | 0.07 | -0.02 | 0.00 | 0.00 | 0.00 | 0.00 | 0.00 | 0.00 | 1.529 | 0.000 | 0.00 | 4.4 |
| 5.8 | 2.29 | 2.57 | 2.35 | 0.03 | 0.08 | -0.01 | 0.00 | 0.00 | 0.00 | 0.00 | 0.00 | 0.00 | 1.550 | 0.000 | 0.00 | 4.7 |
| 5.9 | 2.31 | 2.61 | 2.37 | 0.03 | 0.09 | -0.01 | 0.00 | 0.00 | 0.00 | 0.00 | 0.00 | 0.00 | 1.559 | 0.000 | 0.00 | 4.8 |
| 6.0 | 2.33 | 2.65 | 2.39 | 0.03 | 0.09 | -0.01 | 0.00 | 0.00 | 0.00 | 0.00 | 0.00 | 0.00 | 1.568 | 0.000 | 0.00 | 4.9 |
| 6.1 | 2.36 | 2.70 | 2.42 | 0.04 | 0.10 | -0.01 | 0.00 | 0.00 | 0.00 | 0.00 | 0.00 | 0.00 | 1.578 | 0.000 | 0.00 | 5.0 |
| 6.2 | 2.39 | 2.75 | 2.44 | 0.04 | 0.10 | 0.00 | 0.00 | 0.00 | 0.00 | 0.00 | 0.00 | 0.00 | 1.590 | 0.000 | 0.00 | 5.2 |
| 6.3 | 2.42 | 2.82 | 2.47 | 0.05 | 0.11 | 0.00 | 0.00 | 0.00 | 0.00 | 0.00 | 0.00 | 0.00 | 1.603 | 0.000 | 0.00 | 5.4 |
| 6.4 | 2.45 | 2.91 | 2.50 | 0.06 | 0.12 | 0.01 | 0.00 | 0.00 | 0.00 | 0.00 | 0.00 | 0.00 | 1.620 | 0.000 | 0.00 | 5.6 |
| 6.5 | 2.50 | 3.03 | 2.54 | 0.08 | 0.13 | 0.02 | 0.00 | 0.00 | 0.00 | 0.00 | 0.00 | 0.00 | 1.641 | 0.000 | 0.00 | 5.9 |
| 6.6 | 2.55 | 3.22 | 2.59 | 0.10 | 0.14 | 0.03 | 0.00 | 0.00 | 0.00 | 0.00 | 0.00 | 0.00 | 1.669 | 0.000 | 0.00 | 6.3 |
| 6.7 | 2.62 | 3.57 | 2.65 | 0.15 | 0.16 | 0.05 | 0.00 | 0.00 | 0.00 | 0.00 | 0.00 | 0.00 | 1.716 | 0.000 | 0.00 | 6.9 |
| 6.8 | 2.73 | 4.92 | 2.74 | 0.33 | 0.19 | 0.07 | 0.02 | 1.15 | 0.01 | 0.13 | 0.00 | -0.03 | 1.865 | 0.106 | 7.28 | 9.1 |
| 6.9 | 2.85 | 3.42 | 2.87 | 0.23 | 0.26 | 0.34 | 0.09 | 2.08 | 0.09 | 0.33 | 0.06 | 0.09 | 1.759 | 0.214 | 14.96 | 8.7 |
| 7.0 | 2.92 | 2.36 | 2.83 | -0.03 | 0.19 | 0.09 | 0.13 | 1.79 | 0.23 | 0.35 | 0.14 | 0.39 | 1.659 | 0.216 | 15.33 | 7.8 |
| 7.1 | 3.20 | 1.79 | 2.85 | -0.13 | 0.15 | -0.07 | 0.12 | 0.96 | 0.14 | 0.13 | 0.10 | 0.16 | 1.622 | 0.124 | 8.95 | 6.5 |
| 7.2 | 3.85 | 2.27 | 3.31 | 0.14 | 0.39 | 0.17 | 0.85 | 0.51 | 0.11 | 0.02 | -0.10 | 0.14 | 1.779 | 0.138 | 10.03 | 8.0 |
| 7.3 | 2.01 | 2.14 | 2.24 | -0.40 | -0.53 | -0.44 | 2.27 | 0.59 | 1.36 | 0.73 | 0.96 | 0.80 | 1.531 | 0.460 | 34.00 | 10.2 |
| 7.4 | 2.12 | 2.66 | 2.67 | -0.18 | -0.05 | -0.22 | 1.51 | 0.62 | 1.14 | 0.46 | 0.48 | 0.76 | 1.612 | 0.338 | 25.34 | 8.3 |
| 7.5 | 1.52 | 2.60 | 2.35 | -0.27 | 0.02 | -0.54 | 0.69 | 0.23 | 0.25 | 0.00 | -0.17 | 0.18 | 1.474 | 0.131 | 9.99 | 4.4 |
| 7.6 | 2.04 | 2.76 | 2.54 | -0.23 | 0.07 | -0.31 | 0.18 | 0.91 | 0.37 | 0.25 | 0.13 | 0.11 | 1.572 | 0.155 | 11.93 | 5.4 |
| 7.7 | 2.27 | 2.49 | 2.56 | -0.28 | 0.11 | -0.45 | 0.29 | 0.78 | 0.33 | 0.23 | 0.10 | 0.33 | 1.569 | 0.149 | 11.63 | 5.7 |
| 7.8 | 2.41 | 2.76 | 2.71 | -0.41 | 0.04 | -0.47 | 0.22 | 0.22 | 0.10 | 0.01 | 0.00 | 0.10 | 1.621 | 0.055 | 4.33 | 5.7 |
| 7.9 | 2.80 | 3.44 | 2.98 | -0.50 | 0.11 | -0.43 | 0.50 | 0.19 | 0.10 | -0.06 | -0.08 | 0.06 | 1.755 | 0.075 | 6.01 | 7.5 |
| 8.0 | 2.43 | 3.56 | 3.19 | 0.06 | 0.28 | -0.32 | 1.10 | 1.85 | 0.33 | -0.75 | 0.09 | -0.07 | 1.776 | 0.308 | 25.01 | 9.2 |
| 8.1 | 1.85 | 1.98 | 3.02 | -0.14 | 0.14 | -0.90 | 0.81 | 1.89 | 0.62 | 0.23 | 0.08 | 0.22 | 1.552 | 0.356 | 29.24 | 7.8 |
| 8.2 | 2.35 | 3.02 | 3.40 | -0.28 | 0.32 | -0.74 | 0.29 | 0.53 | 0.45 | -0.08 | 0.07 | -0.09 | 1.715 | 0.124 | 10.29 | 7.0 |
| 8.3 | 2.56 | 3.49 | 3.48 | -0.33 | 0.38 | -0.86 | 0.45 | 0.58 | 0.85 | -0.16 | 0.28 | -0.07 | 1.791 | 0.175 | 14.74 | 8.2 |
| 8.4 | 2.71 | 5.29 | 3.87 | -0.55 | 0.46 | -1.55 | 0.50 | 1.32 | 1.16 | -0.29 | 0.33 | -0.32 | 2.004 | 0.248 | 21.09 | 11.1 |
| 8.5 | 2.56 | -2.15 | 2.37 | 0.88 | -0.06 | 1.49 | 0.85 | 4.64 | 1.87 | -0.75 | 0.59 | -1.83 | 1.332 | 0.921 | 79.35 | 20.1 |
| 8.6 | 2.69 | 1.00 | 2.91 | 0.35 | 0.16 | 0.18 | 0.96 | 1.11 | 1.34 | -0.41 | 0.64 | -0.74 | 1.529 | 0.371 | 32.33 | 7.1 |
| 8.7 | 2.17 | 1.46 | 2.52 | 0.57 | -0.40 | 0.34 | 1.30 | 1.32 | 1.89 | -0.38 | 0.94 | -0.88 | 1.515 | 0.496 | 43.73 | 9.4 |
| 8.8 | 1.77 | 1.58 | 2.11 | 0.50 | -0.66 | 0.42 | 0.90 | 0.65 | 1.03 | 0.01 | 0.42 | -0.27 | 1.384 | 0.311 | 27.73 | 6.0 |
| 8.9 | 2.18 | 1.93 | 2.78 | 0.29 | -0.33 | 0.18 | 0.79 | 1.02 | 1.07 | 0.11 | 0.12 | -0.34 | 1.548 | 0.311 | 28.04 | 6.2 |
| 9.0 | 2.03 | 2.07 | 2.75 | 0.27 | -0.41 | 0.18 | 0.64 | 0.55 | 0.92 | -0.13 | 0.27 | -0.19 | 1.529 | 0.230 | 21.03 | 5.5 |
| 9.1 | 2.15 | 2.69 | 3.57 | 0.54 | -0.63 | -0.26 | 0.45 | 0.64 | 0.96 | -0.04 | 0.10 | -0.20 | 1.687 | 0.203 | 18.70 | 7.0 |
| 9.2 | 2.26 | 2.55 | 2.62 | 0.43 | -0.11 | 0.67 | 0.50 | 1.54 | 2.45 | 0.34 | -0.28 | -0.54 | 1.638 | 0.456 | 42.50 | 9.2 |
| 9.3 | 1.95 | 1.78 | 0.84 | -0.23 | 0.87 | 1.40 | 1.12 | 2.32 | 4.79 | 1.15 | -1.32 | -2.17 | 1.527 | 0.899 | 84.72 | 16.5 |
| 9.4 | 2.34 | 2.44 | 2.31 | 0.06 | 0.55 | 1.04 | 0.60 | 1.44 | 1.79 | 0.40 | 0.31 | 0.23 | 1.590 | 0.402 | 38.33 | 8.2 |
| 9.5 | 2.16 | 2.06 | 1.17 | -0.01 | -0.14 | 0.50 | 0.67 | 1.76 | 2.42 | 0.42 | 0.46 | 0.11 | 1.452 | 0.556 | 53.58 | 9.7 |
| 9.6 | 2.27 | 1.65 | 1.33 | -0.23 | -0.21 | 0.24 | 0.55 | 1.77 | 1.38 | 0.41 | 0.23 | 0.19 | 1.395 | 0.442 | 43.00 | 7.3 |
| 9.7 | 2.41 | 1.73 | 1.42 | -0.09 | -0.22 | 0.37 | 0.56 | 0.92 | 0.90 | 0.10 | 0.02 | 0.08 | 1.391 | 0.286 | 28.07 | 4.6 |
| 9.8 | 2.31 | 1.22 | 1.21 | -0.46 | -0.06 | 0.14 | 0.68 | 1.03 | 1.20 | 0.17 | -0.14 | 0.17 | 1.309 | 0.371 | 36.81 | 5.5 |
| 9.9 | 2.42 | 1.78 | 1.39 | -0.06 | 0.05 | 0.10 | 0.52 | 0.63 | 0.75 | 0.09 | 0.04 | 0.09 | 1.384 | 0.229 | 22.93 | 3.8 |
| 10.0 | 2.57 | 2.05 | 1.78 | -0.07 | 0.11 | 0.03 | 0.74 | 0.77 | 0.70 | 0.19 | -0.09 | -0.07 | 1.482 | 0.248 | 25.18 | 4.8 |
| 10.1 | 2.61 | 2.40 | 2.12 | -0.12 | 0.19 | 0.08 | 0.66 | 1.11 | 0.64 | -0.07 | 0.15 | -0.04 | 1.563 | 0.257 | 26.31 | 5.8 |
| 10.2 | 2.58 | 2.26 | 2.17 | -0.04 | 0.25 | 0.22 | 0.87 | 1.11 | 0.86 | 0.22 | 0.19 | 0.04 | 1.559 | 0.303 | 31.37 | 6.1 |
| 10.3 | 2.56 | 2.08 | 2.13 | -0.30 | 0.00 | 0.09 | 1.01 | 1.64 | 0.99 | 0.12 | 0.34 | -0.08 | 1.553 | 0.390 | 40.72 | 7.2 |
| 10.4 | 2.63 | 2.23 | 2.24 | -0.14 | -0.13 | 0.22 | 1.08 | 1.28 | 1.15 | 0.04 | 0.37 | 0.13 | 1.582 | 0.371 | 39.09 | 7.2 |
| 10.5 | 2.26 | 1.72 | 1.98 | -0.30 | -0.16 | -0.01 | 1.35 | 1.77 | 1.17 | -0.13 | -0.01 | 0.01 | 1.489 | 0.480 | 51.08 | 7.4 |
| 10.6 | 2.03 | 1.64 | 2.11 | -0.01 | -0.17 | 0.10 | 1.16 | 1.43 | 1.17 | 0.00 | 0.23 | -0.17 | 1.454 | 0.431 | 46.30 | 6.6 |
| 10.7 | 2.12 | 1.41 | 1.85 | -0.20 | -0.22 | 0.13 | 0.80 | 1.50 | 1.35 | 0.11 | 0.17 | -0.07 | 1.408 | 0.432 | 46.90 | 6.6 |
| 10.8 | 2.26 | 1.41 | 1.78 | -0.28 | -0.16 | -0.01 | 0.84 | 0.77 | 1.19 | 0.00 | 0.02 | 0.02 | 1.388 | 0.336 | 36.82 | 4.8 |
| 10.9 | 2.54 | 1.88 | 2.23 | -0.13 | -0.06 | -0.03 | 1.23 | 0.76 | 1.07 | -0.05 | 0.21 | -0.11 | 1.525 | 0.334 | 36.93 | 6.0 |
| 11.0 | 1.98 | 1.94 | 2.08 | -0.15 | -0.04 | 0.18 | 1.18 | 0.84 | 1.25 | 0.04 | -0.14 | -0.16 | 1.461 | 0.373 | 41.59 | 5.7 |
| 11.1 | 2.13 | 2.00 | 2.09 | -0.17 | 0.04 | 0.45 | 0.81 | 1.12 | 1.05 | 0.00 | 0.14 | -0.29 | 1.478 | 0.336 | 37.82 | 5.9 |
| 11.2 | 2.46 | 2.29 | 2.08 | -0.16 | -0.14 | 0.38 | 0.89 | 1.22 | 1.45 | -0.12 | 0.29 | 0.15 | 1.557 | 0.380 | 43.16 | 6.9 |
| 11.3 | 2.18 | 1.79 | 2.06 | -0.09 | -0.11 | 0.14 | 0.87 | 1.46 | 1.33 | -0.01 | 0.09 | 0.27 | 1.476 | 0.413 | 47.30 | 6.5 |
| 11.4 | 2.33 | 1.96 | 2.00 | 0.08 | -0.05 | 0.10 | 1.29 | 1.13 | 1.48 | -0.03 | 0.14 | 0.16 | 1.512 | 0.431 | 49.81 | 6.9 |
| 11.5 | 2.29 | 1.95 | 1.82 | -0.18 | -0.06 | -0.01 | 1.22 | 1.32 | 1.49 | 0.27 | 0.23 | 0.24 | 1.491 | 0.451 | 52.53 | 7.2 |
| 11.6 | 2.02 | 1.86 | 1.60 | -0.36 | -0.23 | -0.09 | 0.97 | 1.24 | 1.16 | 0.09 | 0.17 | -0.02 | 1.409 | 0.399 | 46.90 | 5.9 |
| 11.7 | 2.48 | 1.92 | 1.81 | -0.33 | -0.08 | 0.02 | 1.12 | 1.33 | 1.24 | -0.02 | 0.17 | -0.06 | 1.496 | 0.411 | 48.79 | 6.7 |
| 11.8 | 2.33 | 2.17 | 1.80 | -0.28 | -0.32 | 0.07 | 1.02 | 1.16 | 1.19 | -0.02 | 0.29 | -0.06 | 1.497 | 0.376 | 44.95 | 6.4 |
| 11.9 | 2.35 | 2.03 | 1.84 | -0.32 | -0.36 | 0.19 | 0.91 | 1.08 | 1.05 | -0.11 | 0.14 | 0.10 | 1.480 | 0.342 | 41.21 | 5.7 |
| 12.0 | 2.62 | 2.03 | 1.81 | -0.29 | -0.32 | 0.04 | 1.00 | 1.30 | 1.13 | -0.07 | 0.12 | 0.02 | 1.515 | 0.377 | 45.88 | 6.6 |
| 12.1 | 3.13 | 2.30 | 2.16 | -0.23 | -0.28 | 0.15 | 1.60 | 2.12 | 1.56 | -0.22 | -0.11 | -0.03 | 1.675 | 0.526 | 64.45 | 10.0 |
| 12.2 | 2.38 | 1.74 | 1.71 | -0.53 | -0.45 | 0.02 | 2.04 | 1.83 | 1.61 | -0.18 | 0.29 | -0.02 | 1.519 | 0.602 | 74.41 | 9.8 |
| 12.3 | 2.32 | 1.78 | 1.75 | -0.47 | -0.54 | 0.18 | 1.68 | 1.53 | 1.09 | -0.50 | 0.20 | -0.08 | 1.478 | 0.484 | 60.31 | 7.3 |
| 12.4 | 2.27 | 1.59 | 1.78 | -0.26 | -0.70 | 0.25 | 1.43 | 1.52 | 1.09 | -0.40 | -0.10 | 0.15 | 1.448 | 0.465 | 58.42 | 6.9 |
| 12.5 | 2.40 | 1.58 | 1.72 | -0.20 | -0.50 | 0.03 | 1.66 | 1.66 | 1.30 | -0.34 | -0.42 | 0.20 | 1.474 | 0.522 | 66.10 | 7.8 |
| 12.6 | 2.44 | 1.26 | 1.81 | -0.11 | -0.22 | -0.01 | 1.76 | 1.86 | 1.21 | -0.57 | -0.43 | 0.19 | 1.463 | 0.550 | 70.22 | 8.2 |
| 12.7 | 2.61 | 1.70 | 1.96 | -0.40 | -0.29 | 0.07 | 2.87 | 1.76 | 1.10 | -0.61 | -0.21 | 0.09 | 1.568 | 0.609 | 78.39 | 9.7 |
| 12.8 | 1.43 | 1.05 | 1.98 | 0.22 | -0.07 | -0.13 | 2.18 | 1.71 | 1.35 | -0.59 | -0.44 | 0.18 | 1.375 | 0.635 | 82.44 | 9.4 |
| 12.9 | 1.32 | 0.78 | 2.08 | 0.34 | 0.08 | -0.09 | 1.57 | 1.50 | 1.37 | -0.42 | -0.13 | 0.11 | 1.310 | 0.566 | 74.00 | 8.5 |
| 13.0 | 1.96 | 1.04 | 2.25 | 0.19 | -0.32 | -0.01 | 2.09 | 1.38 | 1.64 | -0.48 | -0.11 | 0.07 | 1.448 | 0.588 | 77.45 | 8.8 |
| 13.1 | 2.00 | 1.06 | 2.78 | 0.09 | -0.39 | -0.26 | 3.09 | 1.36 | 2.27 | -0.52 | -0.61 | 0.18 | 1.568 | 0.714 | 94.80 | 11.6 |
| 13.2 | 1.24 | 1.10 | 1.53 | 0.38 | -0.13 | 0.04 | 2.30 | 1.17 | 2.79 | -0.42 | -0.38 | -0.19 | 1.368 | 0.763 | 102.03 | 11.6 |
| 13.3 | 0.69 | 1.02 | 0.42 | 0.43 | 0.13 | 0.15 | 1.65 | 0.99 | 2.46 | -0.21 | -0.45 | 0.01 | 1.129 | 0.753 | 101.55 | 12.0 |
| 13.4 | 0.73 | 1.28 | 0.65 | 0.47 | 0.31 | -0.01 | 1.71 | 0.90 | 1.58 | -0.20 | -0.38 | 0.22 | 1.126 | 0.620 | 84.19 | 9.3 |
| 13.5 | 0.77 | 1.38 | 0.59 | 0.43 | 0.46 | -0.08 | 1.31 | 0.92 | 1.58 | -0.08 | -0.23 | 0.00 | 1.114 | 0.570 | 77.98 | 9.0 |
| 13.6 | 1.05 | 1.52 | 0.84 | 0.46 | 0.27 | 0.00 | 1.12 | 1.17 | 1.34 | 0.06 | 0.03 | -0.11 | 1.183 | 0.511 | 70.46 | 7.0 |
| 13.7 | 1.28 | 1.16 | 0.99 | 0.22 | 0.32 | 0.06 | 0.92 | 0.91 | 1.10 | 0.12 | 0.03 | -0.01 | 1.151 | 0.425 | 58.96 | 4.6 |
| 13.8 | 1.68 | 1.41 | 1.28 | 0.08 | 0.18 | 0.07 | 1.32 | 1.02 | 1.44 | 0.06 | 0.24 | -0.06 | 1.300 | 0.484 | 67.73 | 5.9 |
| 13.9 | 1.35 | 1.62 | 0.85 | 0.21 | -0.08 | 0.28 | 2.08 | 1.27 | 1.34 | 0.08 | 0.26 | 0.08 | 1.283 | 0.610 | 85.91 | 8.5 |
| 14.0 | 0.92 | 1.31 | 0.67 | 0.12 | -0.10 | -0.15 | 1.18 | 1.94 | 1.81 | 0.14 | 0.08 | 0.87 | 1.199 | 0.686 | 97.34 | 9.4 |
| 14.1 | 1.56 | 1.19 | 0.56 | -0.08 | -0.18 | -0.23 | 1.09 | 1.40 | 0.91 | 0.05 | 0.06 | 0.03 | 1.158 | 0.489 | 69.92 | 6.6 |
| 14.2 | 1.47 | 1.04 | 0.82 | 0.06 | -0.21 | -0.06 | 2.23 | 1.53 | 0.93 | -0.37 | -0.37 | 0.14 | 1.229 | 0.636 | 91.47 | 8.5 |
| 14.3 | 1.07 | 0.87 | 0.83 | 0.25 | -0.10 | -0.13 | 1.21 | 1.20 | 0.90 | 0.08 | 0.06 | 0.00 | 1.088 | 0.508 | 73.60 | 6.0 |
| 14.4 | 2.08 | 1.17 | 1.16 | -0.07 | -0.36 | -0.04 | 1.97 | 1.18 | 0.80 | -0.24 | -0.39 | 0.04 | 1.313 | 0.502 | 73.24 | 6.3 |
| 14.5 | 0.29 | 1.04 | 1.21 | 0.44 | 0.25 | -0.19 | 1.59 | 0.99 | 0.79 | -0.03 | -0.19 | -0.04 | 1.062 | 0.529 | 77.75 | 8.4 |
| 14.6 | 0.82 | 1.25 | 1.16 | 0.27 | 0.28 | -0.14 | 1.14 | 1.02 | 1.38 | 0.18 | -0.31 | -0.24 | 1.157 | 0.511 | 75.61 | 6.2 |
| 14.7 | 1.05 | 1.36 | 1.24 | 0.35 | 0.23 | -0.01 | 1.45 | 1.41 | 1.29 | 0.26 | 0.10 | -0.27 | 1.237 | 0.559 | 83.28 | 7.2 |
| 14.8 | 0.82 | 0.85 | 0.90 | 0.05 | 0.07 | 0.04 | 0.95 | 1.08 | 0.86 | 0.18 | 0.06 | 0.00 | 1.037 | 0.465 | 69.78 | 5.0 |
| 14.9 | 0.85 | 0.99 | 1.05 | 0.05 | 0.08 | 0.04 | 1.01 | 0.90 | 0.83 | 0.12 | 0.03 | -0.06 | 1.069 | 0.426 | 64.32 | 4.2 |
| 15.0 | 0.87 | 1.09 | 1.01 | 0.12 | 0.08 | 0.02 | 0.99 | 1.04 | 0.82 | 0.12 | 0.03 | -0.11 | 1.087 | 0.438 | 66.64 | 4.5 |
| 15.1 | 0.92 | 0.95 | 0.82 | 0.02 | -0.04 | -0.08 | 0.96 | 0.90 | 0.93 | 0.20 | 0.17 | 0.01 | 1.046 | 0.445 | 68.10 | 4.6 |
| 15.2 | 0.90 | 1.01 | 0.92 | 0.05 | -0.13 | 0.03 | 0.84 | 0.76 | 0.74 | 0.13 | 0.03 | -0.07 | 1.042 | 0.373 | 57.49 | 3.4 |
| 15.3 | 0.98 | 1.12 | 1.06 | -0.02 | -0.09 | 0.05 | 0.84 | 0.81 | 0.64 | 0.17 | -0.05 | -0.04 | 1.085 | 0.352 | 54.65 | 3.0 |
| 15.4 | 1.01 | 1.17 | 1.10 | -0.04 | -0.03 | 0.03 | 0.80 | 0.86 | 0.67 | 0.13 | 0.00 | -0.04 | 1.102 | 0.353 | 55.06 | 3.0 |
| 15.5 | 1.06 | 1.15 | 1.15 | -0.07 | -0.07 | 0.02 | 0.80 | 0.81 | 0.65 | 0.10 | -0.02 | 0.00 | 1.112 | 0.339 | 53.23 | 2.8 |
| 15.6 | 1.10 | 1.16 | 1.21 | -0.09 | -0.04 | 0.03 | 0.83 | 0.91 | 0.77 | 0.09 | -0.04 | 0.06 | 1.138 | 0.368 | 58.17 | 3.3 |
| 15.7 | 1.14 | 1.16 | 1.12 | -0.07 | 0.00 | -0.02 | 0.78 | 0.86 | 0.75 | 0.00 | -0.06 | 0.01 | 1.124 | 0.354 | 56.28 | 3.0 |
| 15.8 | 1.19 | 1.19 | 1.19 | 0.00 | 0.00 | -0.04 | 0.83 | 0.83 | 0.68 | 0.01 | -0.04 | -0.02 | 1.141 | 0.342 | 54.77 | 2.9 |
| 15.9 | 1.20 | 1.18 | 1.21 | 0.04 | -0.02 | 0.02 | 0.78 | 0.90 | 0.63 | 0.00 | -0.02 | -0.01 | 1.144 | 0.336 | 54.12 | 2.9 |
| 16.0 | 1.22 | 1.22 | 1.27 | 0.02 | -0.03 | 0.00 | 0.81 | 0.78 | 0.62 | 0.04 | -0.04 | -0.01 | 1.157 | 0.318 | 51.54 | 2.7 |
| 16.1 | 1.20 | 1.20 | 1.32 | -0.02 | 0.00 | 0.00 | 0.78 | 0.80 | 0.65 | -0.02 | -0.04 | -0.01 | 1.159 | 0.321 | 52.35 | 2.7 |
| 16.2 | 1.15 | 1.27 | 1.33 | 0.02 | 0.02 | 0.00 | 0.78 | 0.84 | 0.67 | -0.02 | -0.04 | 0.00 | 1.165 | 0.328 | 53.87 | 2.9 |
| 16.3 | 1.26 | 1.18 | 1.38 | 0.03 | 0.04 | -0.01 | 0.73 | 0.80 | 0.67 | 0.00 | 0.01 | -0.01 | 1.171 | 0.313 | 51.75 | 2.7 |
| 16.4 | 1.31 | 1.14 | 1.43 | 0.08 | 0.00 | -0.04 | 0.74 | 0.80 | 0.70 | 0.02 | 0.01 | -0.01 | 1.181 | 0.316 | 52.56 | 2.8 |
| 16.5 | 1.30 | 1.28 | 1.45 | 0.07 | -0.02 | -0.02 | 0.73 | 0.74 | 0.70 | 0.07 | -0.01 | -0.05 | 1.198 | 0.303 | 50.59 | 2.7 |
| 16.6 | 1.36 | 1.20 | 1.39 | -0.01 | -0.02 | 0.05 | 0.77 | 0.75 | 0.72 | 0.13 | -0.04 | -0.06 | 1.190 | 0.313 | 52.72 | 2.8 |
| 16.7 | 1.35 | 1.25 | 1.46 | -0.03 | 0.01 | 0.05 | 0.86 | 0.80 | 0.79 | 0.11 | -0.05 | -0.03 | 1.210 | 0.337 | 57.11 | 3.2 |
| 17.0 | 1.40 | 1.30 | 1.37 | -0.03 | -0.04 | 0.07 | 0.87 | 0.79 | 0.81 | 0.03 | -0.02 | -0.02 | 1.213 | 0.340 | 58.60 | 3.2 |
| 17.5 | 1.40 | 1.47 | 1.55 | -0.04 | 0.05 | 0.02 | 0.89 | 0.79 | 0.80 | 0.00 | -0.01 | 0.04 | 1.258 | 0.328 | 58.23 | 3.4 |
| 18.0 | 1.43 | 1.49 | 1.51 | 0.01 | 0.03 | -0.02 | 0.91 | 1.05 | 1.01 | 0.01 | 0.02 | -0.03 | 1.276 | 0.389 | 70.92 | 4.3 |
| 18.5 | 1.49 | 1.46 | 1.53 | 0.00 | 0.05 | 0.06 | 0.95 | 1.04 | 1.00 | -0.04 | 0.04 | -0.01 | 1.282 | 0.390 | 73.11 | 4.3 |
| 19.0 | 1.37 | 1.16 | 1.35 | -0.12 | -0.06 | -0.10 | 1.06 | 1.04 | 1.25 | -0.06 | 0.06 | -0.03 | 1.225 | 0.456 | 87.87 | 5.1 |
| 19.5 | 1.31 | 1.34 | 1.30 | 0.05 | -0.05 | 0.02 | 1.16 | 1.09 | 1.17 | -0.03 | -0.01 | -0.01 | 1.237 | 0.460 | 90.97 | 5.2 |
| 20.0 | 1.19 | 1.16 | 1.27 | 0.09 | 0.02 | -0.01 | 1.16 | 1.15 | 1.18 | -0.07 | 0.01 | -0.03 | 1.201 | 0.485 | 98.23 | 5.5 |
| 20.5 | 1.19 | 1.17 | 1.15 | -0.02 | 0.01 | 0.07 | 1.11 | 1.12 | 1.22 | -0.04 | -0.01 | 0.01 | 1.185 | 0.485 | 100.78 | 5.4 |
| 21.0 | 1.22 | 1.16 | 1.12 | -0.03 | 0.02 | 0.00 | 1.23 | 1.25 | 1.19 | -0.01 | 0.02 | 0.04 | 1.195 | 0.512 | 108.88 | 5.9 |
| 21.5 | 1.06 | 1.11 | 0.97 | 0.08 | -0.01 | 0.04 | 1.33 | 1.28 | 1.37 | -0.06 | 0.00 | 0.06 | 1.170 | 0.567 | 123.63 | 7.0 |
| 22.0 | 0.87 | 0.94 | 0.87 | 0.10 | -0.01 | -0.02 | 1.35 | 1.36 | 1.24 | 0.01 | -0.09 | 0.01 | 1.115 | 0.591 | 131.71 | 7.5 |
| 22.5 | 0.72 | 0.70 | 0.68 | 0.04 | 0.04 | -0.08 | 1.31 | 1.43 | 1.26 | 0.09 | 0.02 | 0.06 | 1.049 | 0.634 | 144.61 | 8.8 |
| 23.0 | 0.65 | 0.62 | 0.66 | -0.01 | 0.00 | -0.02 | 1.16 | 1.21 | 1.12 | -0.02 | -0.01 | 0.00 | 0.992 | 0.586 | 136.69 | 8.0 |
| 23.5 | 0.62 | 0.59 | 0.61 | 0.02 | 0.04 | -0.05 | 1.10 | 1.08 | 1.05 | 0.01 | 0.01 | 0.03 | 0.960 | 0.560 | 133.45 | 7.6 |
| 24.0 | 0.55 | 0.54 | 0.60 | 0.00 | 0.05 | -0.01 | 0.98 | 0.90 | 0.93 | 0.03 | 0.02 | 0.02 | 0.911 | 0.516 | 125.43 | 7.0 |
| 24.5 | 0.57 | 0.58 | 0.64 | -0.03 | -0.04 | -0.03 | 0.94 | 0.88 | 0.95 | 0.03 | 0.03 | -0.02 | 0.921 | 0.501 | 124.32 | 6.5 |
| 25.0 | 0.54 | 0.55 | 0.60 | 0.00 | -0.01 | 0.01 | 0.86 | 0.86 | 0.88 | 0.01 | -0.04 | -0.04 | 0.894 | 0.484 | 122.69 | 6.4 |

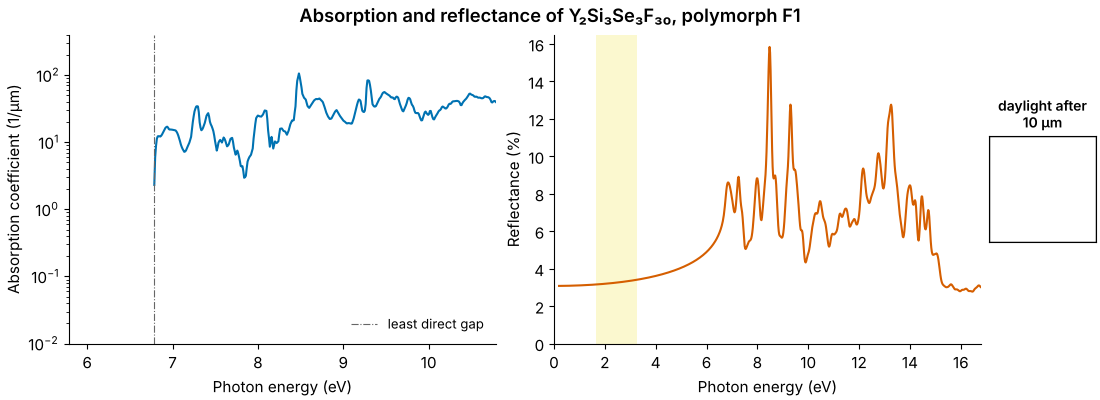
The absorption coefficient of the mean permittivity (left), and the reflectance face on as a mean over polarisations, smoothed by 0.05 eV (middle), moved up by 1.18 eV to HSE06's gap. Yellow marks the visible range. The square is the colour of daylight after 10 µm of the crystal, with no loss to reflection.

Daylight that has passed 10 µm of the crystal has the CIELAB coordinates L* 100, a* 0, b* 0, which is colourless. With no shift it has L* 100, a* 0, b* 0, which is colourless. Daylight and the eye are the CIE's standards, D65 and the observer of 1931.

These are the most prominent peaks of the mean ε₂ between bands below 17 eV, after smoothing by 0.1 eV. The shares are those of the transitions within 0.25 eV of each, by the shells on which they start and end.

| Energy (eV) | ε₂ | Largest shares |
| --- | --- | --- |
| 7.32 | 0.88 | F p → Se p 42% and F p → F p 25% |
| 8.50 | 1.85 | F p → Se p 43% and F p → F p 29% |
| 9.32 | 1.57 | F p → Se p 38%, F p → F p 29% and F p → Y d 8% |
| 10.50 | 1.30 | F p → Se p 41%, F p → F p 29% and F p → Y d 11% |
| 13.16 | 2.01 | F p → Y d 38%, F p → F p 18% and F p → Se p 17% |
| 13.94 | 1.42 | F p → Y d 31%, F p → F p 22% and F p → Se p 15% |

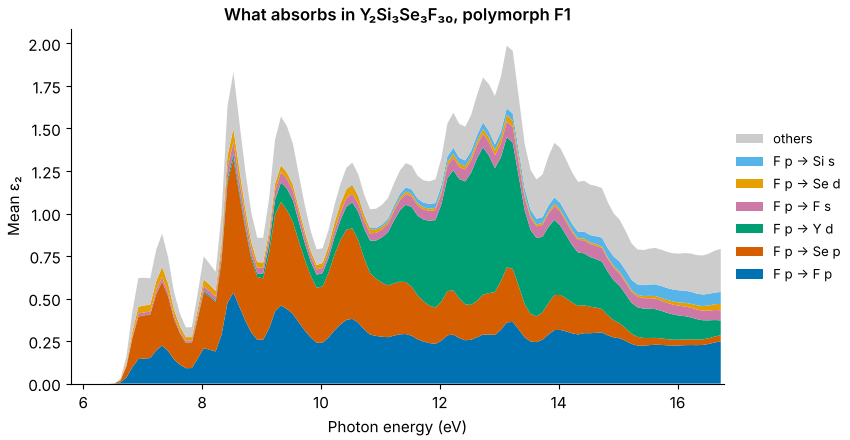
The mean ε₂, moved up by 1.18 eV to HSE06's gap, smoothed by 0.1 eV and split by the shells on which its transitions start and end. The shares are those at the coarser mesh's points, by the states' weights in the atoms' spheres.

#### Energy loss and films

A fast electron loses energy in proportion to −Im(1/ε), which peaks at a plasmon, where ε₁ passes through zero. A peak at which ε₁ stays far from zero comes from transitions between bands, and the main plasmon can lie above the range shown. Local fields, which are left out, move such peaks, and transitions above 30 eV count here only by their static part. The curve is highest near the end of its range, and isn't reliable there, since local fields can damp such a rise strongly and the calculated bands are running out.

A free-standing film of thickness d passes the share |(1 − r²) e^(iδ) / (1 − r² e^(2iδ))|² of the light, with r = (√ε − 1)/(√ε + 1) and δ = 2π √ε d/λ. The table gives it in %, for the mean permittivity.

| Wavelength (nm) | 50 nm | 200 nm | 1000 nm |
| --- | --- | --- | --- |
| 193 | 94.5 | 82.5 | 94.0 |
| 248 | 86.4 | 85.8 | 97.5 |
| 355 | 87.9 | 89.2 | 94.7 |
| 405 | 89.5 | 87.9 | 96.9 |
| 486 | 91.7 | 95.9 | 99.4 |
| 589 | 93.8 | 99.9 | 98.1 |
| 656 | 94.8 | 98.0 | 89.7 |
| 1064 | 97.8 | 88.4 | 91.5 |
| 1550 | 98.9 | 90.0 | 97.1 |
| 2500 | 99.6 | 94.6 | 97.6 |

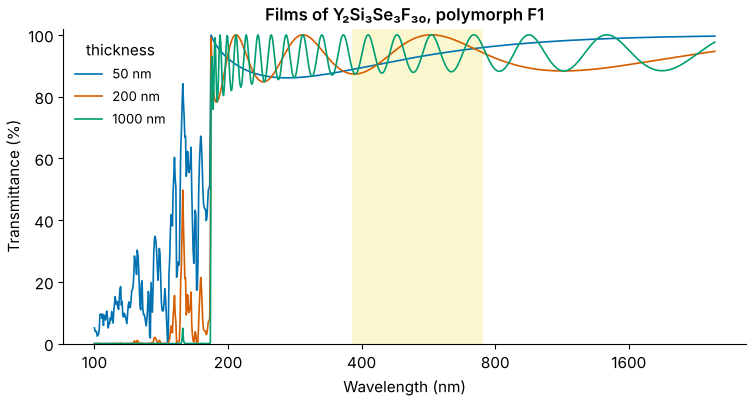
The transmittance of free-standing films of fine grains, with their interference fringes, moved up by 1.18 eV to HSE06's gap. Yellow marks the visible range.

#### Refractive index

Under the gap the principal indices are the roots of the tensor's eigenvalues, and the birefringence is the greatest less the least. The lattice's part, which lowers the index in the infrared, is left out.

| Wavelength (nm) | Least | Middle | Greatest | Mean | Birefringence |
| --- | --- | --- | --- | --- | --- |
| 193 | 1.537 | 1.613 | 1.718 | 1.623 | 0.180 |
| 248 | 1.460 | 1.507 | 1.542 | 1.503 | 0.082 |
| 355 | 1.424 | 1.461 | 1.486 | 1.457 | 0.062 |
| 405 | 1.418 | 1.453 | 1.476 | 1.449 | 0.058 |
| 486 | 1.412 | 1.445 | 1.467 | 1.441 | 0.056 |
| 589 | 1.407 | 1.439 | 1.461 | 1.436 | 0.054 |
| 656 | 1.406 | 1.437 | 1.458 | 1.434 | 0.053 |
| 1064 | 1.401 | 1.432 | 1.452 | 1.428 | 0.051 |
| 1550 | 1.400 | 1.430 | 1.450 | 1.427 | 0.051 |
| 2500 | 1.399 | 1.429 | 1.449 | 1.426 | 0.050 |
| 5000 | 1.399 | 1.429 | 1.449 | 1.425 | 0.050 |

The Abbe number is (n₅₈₉ − 1)/(n₄₈₆ − n₆₅₆) = 0.4359/0.00742 = 59. Infrared phonons and excitons, which are missing, would both lower it.

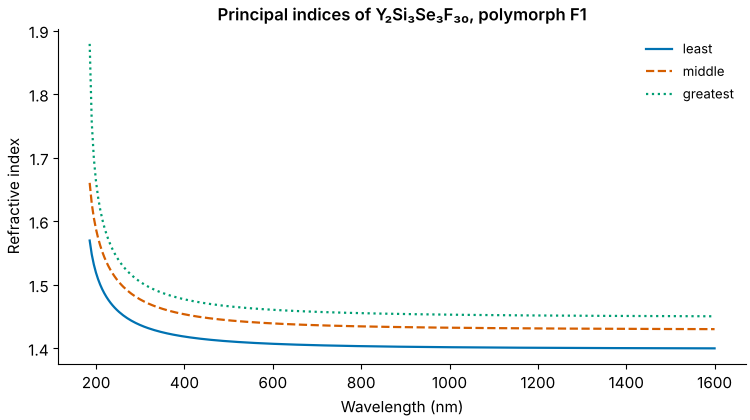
The three principal refractive indices where the crystal doesn't absorb by direct transitions, moved up by 1.18 eV to HSE06's gap. The lattice's part is left out.

Up to 5.09 eV the mean permittivity fits Sellmeier's form n² = 1.4940 + 0.5382 λ²/(λ² − 0.01827), with λ in µm, and misses by 2.2e-04 as a root mean square. From it come the group index, n − λ dn/dλ, and the dispersion of the group velocity, λ³/(2πc²) d²n/dλ². The lattice's part, which turns the dispersion negative in the infrared, is left out.

| Wavelength (nm) | Index | Group index | Dispersion (fs²/mm) |
| --- | --- | --- | --- |
| 248 | 1.503 | 1.718 | 430 |
| 355 | 1.457 | 1.530 | 167 |
| 405 | 1.449 | 1.501 | 130 |
| 486 | 1.441 | 1.475 | 97 |
| 589 | 1.436 | 1.458 | 74 |
| 656 | 1.434 | 1.451 | 64 |
| 1064 | 1.429 | 1.435 | 36 |
| 1550 | 1.427 | 1.430 | 24 |
| 2500 | 1.426 | 1.427 | 15 |

#### Excitons

The gap is indirect, so this is the exciton between the two band edges, and not the one that light makes directly. The band structure's run gave the edges' curvatures along x, y and z, as inverse masses in units of the free electron's: 0.084, 0.808, 0.031 for holes and 0.037, 0.262, 0.021 for electrons. Their means are 0.308 and 0.107, so the reduced mass is μ = 1/(0.308 + 0.107) = 2.414. With the electronic permittivity ε = 2.03, the hydrogen model binds an exciton by 13.606 eV × μ/ε² = 7953 meV, at a radius of 0.529 Å × ε/μ = 0.4 Å. That radius is under 8 Å, the least at which the model is trusted here, so the number only says that the exciton is tightly bound.

#### Error bars

Each value was found again from the coarser mesh's spectrum, and with the gap raised by its own error bar. Its error bar is the root of the sum of the two changes' squares. That covers the sampling of the Brillouin zone alone. The last column has each value with r²SCAN+rVV10's own gap, and so shows how much it hangs on the functional. Neither covers excitons, local fields or the lattice's motion.

|  | Finer mesh | Coarser mesh | Gap raised by its error bar | ± | With no shift |
| --- | --- | --- | --- | --- | --- |
| Mean electronic permittivity after the shift | 2.032 | 2.036 | 2.029 | 0.005 | 2.131 |
| Least principal permittivity | 1.956 | 1.957 | 1.954 | 0.003 | 2.041 |
| Greatest principal permittivity | 2.099 | 2.106 | 2.096 | 0.008 | 2.210 |
| Mean index at 589 nm | 1.4359 | 1.4373 | 1.4348 | 0.0017 | 1.4749 |
| Birefringence at 589 nm without local fields | 0.0536 | 0.0558 | 0.0534 | 0.0021 | 0.0638 |
| Abbe number | 58.8 | 58.6 | 59.3 | 0.5 | 43.1 |
| Energy at which absorption first reaches 1 per µm (eV) | 6.786 | 6.786 | 6.824 | 0.038 | 5.609 |
| Absorption 0.5 eV above the least direct gap (1/µm) | 34.45 | 32.37 | 34.51 | 2.08 | 29.31 |
| Absorption 1 eV above the least direct gap (1/µm) | 5.45 | 5.04 | 5.50 | 0.42 | 4.51 |
| Reflectance at 589 nm (%) | 3.21 | 3.22 | 3.19 | 0.02 | 3.69 |

The error bar of HSE06's gaps is the 0.0376 eV between its two meshes, and covers the mesh alone.

#### Limits

The shift rests on HSE06. Another hybrid can give another gap, which the error bars don't cover.

The exciton's radius is too small for the hydrogen model, so its binding is only a rough size.

Local fields differ between the axes, so they can change the birefringence by far more than its error bar here. A self-consistent response to a field includes them, and this spectrum doesn't.



Further known sources of error: the limited number of empty bands.

## Carrier masses of Y2Si3Se3F30 (F1)

The bands are VASP's, in r²SCAN, with a Hubbard U where the polymorph has one.

The values are those of state F1-1, which stands for the polymorph.

### The bands

The cell, in Å, is the one relaxed in r²SCAN+rVV10, with 38 atoms. Tensors below are in its Cartesian frame, directions in square brackets are the nearest short multiples of its vectors, within 8°, and k-points are fractions of its reciprocal vectors.

```
    6.2409    -0.0101    -0.0266
    1.3475     7.4864    -0.0815
    0.9880     0.9247    11.4760
```

The density was found in r²SCAN without spin–orbit coupling, in VASP, with plane waves to 500 eV on a 4×4×3 mesh. rVV10, which serves the forces, is left out.

VASP printed these iterations, with the energy, its change and the residuals:

```
       N       E                     dE             d eps       ncg     rms          rms(c)
DAV:   1    -0.316489571617E+03   -0.31649E+03   -0.62197E+00 11694   0.156E+01    0.446E+00
DAV:   2    -0.316370405273E+03    0.11917E+00   -0.80785E-01 12963   0.535E+00    0.310E+00
DAV:   3    -0.316363387850E+03    0.70174E-02   -0.86044E-02 12639   0.139E+00    0.151E+00
DAV:   4    -0.316361719749E+03    0.16681E-02   -0.15734E-02 13026   0.893E-01    0.484E-01
DAV:   5    -0.316359636442E+03    0.20833E-02   -0.36784E-03 13368   0.463E-01    0.149E-01
DAV:   6    -0.316359463385E+03    0.17306E-03   -0.20841E-03 13422   0.246E-01    0.111E-01
DAV:   7    -0.316359226413E+03    0.23697E-03   -0.33773E-04 10659   0.222E-01    0.337E-02
DAV:   8    -0.316359148191E+03    0.78223E-04   -0.50297E-04 11649   0.110E-01    0.340E-02
DAV:   9    -0.316359057152E+03    0.91039E-04   -0.39318E-05  6294   0.778E-02    0.233E-02
DAV:  10    -0.316359013665E+03    0.43487E-04   -0.87425E-05  6870   0.560E-02    0.137E-02
DAV:  11    -0.316359021837E+03   -0.81725E-05   -0.43272E-05  5538   0.425E-02    0.835E-03
DAV:  12    -0.316359012102E+03    0.97349E-05   -0.16116E-05  5403   0.265E-02    0.507E-03
DAV:  13    -0.316359014768E+03   -0.26653E-05   -0.97374E-06  4998   0.194E-02
   1 F= -.31635901E+03 E0= -.31635901E+03  d E =-.115635E-17
```

Transport needs the bands' slopes within a few kT of each edge, which a uniform mesh smooths over where a valley is narrow. So the levels were found on an 8×6×4 mesh. No band bends sharply enough near an edge to need a finer spacing there. The mesh has 100 distinct k-points. 13 valence and 5 conduction bands come within 1.2 eV of the edges, and BoltzTraP2 fitted each by a Fourier series that reaches 91 Å in real space. The density, the levels and the fit took 572 s on 60 CPUs (Intel Xeon).

These are the levels in eV that VASP returned at those k-points, beginning with the nearest to either edge. V1 is the highest valence level and C1 the lowest conduction level.

| k | V3 | V2 | V1 | C1 | C2 | C3 |
| --- | --- | --- | --- | --- | --- | --- |
| (0, 0, 0.5) | −2.4206 | −2.3457 | −1.9013 | 3.7182 | 3.8889 | 4.1614 |
| (0, 0, 0.25) | −2.4199 | −2.3421 | −1.9030 | 3.7168 | 3.8898 | 4.1623 |
| (0.25, 0, 0) | −2.4137 | −2.3524 | −1.9153 | 3.7130 | 3.8346 | 4.0992 |
| (0.25, 0, 0.25) | −2.4149 | −2.3553 | −1.9151 | 3.7135 | 3.8346 | 4.1006 |
| (0, 0, 0) | −2.4195 | −2.3388 | −1.9048 | 3.7154 | 3.8907 | 4.1631 |
| (0.125, 0, 0.5) | −2.4201 | −2.3466 | −1.9050 | 3.7170 | 3.8720 | 4.1429 |
| (0.125, 0, 0) | −2.4176 | −2.3429 | −1.9076 | 3.7144 | 3.8746 | 4.1440 |
| (0.25, 0, −0.25) | −2.4164 | −2.3477 | −1.9144 | 3.7148 | 3.8311 | 4.0978 |
| (0.125, 0, −0.25) | −2.4202 | −2.3417 | −1.9060 | 3.7160 | 3.8720 | 4.1425 |
| (0.375, 0, 0) | −2.4113 | −2.3615 | −1.9243 | 3.7151 | 3.7911 | 4.0560 |
| (0.125, 0, 0.25) | −2.4173 | −2.3479 | −1.9064 | 3.7153 | 3.8747 | 4.1445 |
| (0.25, 0, 0.5) | −2.4178 | −2.3506 | −1.9142 | 3.7153 | 3.8310 | 4.0992 |
| (0.375, 0, 0.25) | −2.4137 | −2.3615 | −1.9245 | 3.7154 | 3.7903 | 4.0572 |
| (0.375, 0, −0.25) | −2.4124 | −2.3572 | −1.9240 | 3.7167 | 3.7879 | 4.0553 |
| (0.375, 0, 0.5) | −2.4145 | −2.3574 | −1.9242 | 3.7170 | 3.7870 | 4.0565 |
| (0.5, 0, 0) | −2.4113 | −2.3647 | −1.9282 | 3.7190 | 3.7701 | 4.0386 |
| (0.5, 0, 0.25) | −2.4121 | −2.3629 | −1.9284 | 3.7199 | 3.7679 | 4.0389 |
| (0.5, 0, 0.5) | −2.4130 | −2.3613 | −1.9286 | 3.7208 | 3.7658 | 4.0392 |
| (0.25, −0.167, 0) | −2.4171 | −2.3571 | −1.9767 | 3.7216 | 3.8326 | 4.1135 |
| (0.25, −0.167, 0.25) | −2.4208 | −2.3579 | −1.9762 | 3.7221 | 3.8321 | 4.1151 |
| (0.25, −0.167, −0.25) | −2.4174 | −2.3535 | −1.9754 | 3.7231 | 3.8298 | 4.1122 |
| (0.125, −0.167, 0) | −2.4204 | −2.3464 | −1.9675 | 3.7233 | 3.8710 | 4.1579 |
| (0.25, −0.167, 0.5) | −2.4209 | −2.3544 | −1.9751 | 3.7236 | 3.8293 | 4.1137 |
| (0.125, −0.167, 0.25) | −2.4229 | −2.3489 | −1.9661 | 3.7241 | 3.8707 | 4.1586 |
| (0.125, −0.167, −0.25) | −2.4209 | −2.3453 | −1.9660 | 3.7247 | 3.8690 | 4.1561 |
| (0.125, −0.167, 0.5) | −2.4233 | −2.3478 | −1.9646 | 3.7256 | 3.8688 | 4.1568 |
| (0.375, −0.167, 0) | −2.4156 | −2.3693 | −1.9840 | 3.7276 | 3.8012 | 4.0687 |
| (0.375, −0.167, 0.25) | −2.4184 | −2.3691 | −1.9843 | 3.7277 | 3.8003 | 4.0699 |
| (0.375, −0.167, −0.25) | −2.4151 | −2.3666 | −1.9836 | 3.7287 | 3.7986 | 4.0684 |
| (0.375, −0.167, 0.5) | −2.4175 | −2.3662 | −1.9837 | 3.7289 | 3.7976 | 4.0696 |
| (0, 0.167, 0) | −2.4243 | −2.3423 | −1.9623 | 3.7311 | 3.8935 | 4.1757 |
| (0.5, 0.167, 0.25) | −2.4154 | −2.3758 | −1.9848 | 3.7316 | 3.8007 | 4.0484 |
| (0.5, 0.167, 0.5) | −2.4166 | −2.3740 | −1.9851 | 3.7317 | 3.7993 | 4.0485 |
| (0.5, 0.167, 0) | −2.4149 | −2.3770 | −1.9845 | 3.7318 | 3.8020 | 4.0478 |
| (0.5, 0.167, −0.25) | −2.4163 | −2.3752 | −1.9849 | 3.7318 | 3.8004 | 4.0478 |
| (0, 0.167, 0.25) | −2.4220 | −2.3464 | −1.9607 | 3.7322 | 3.8934 | 4.1744 |
| (0, 0.167, −0.25) | −2.4258 | −2.3447 | −1.9601 | 3.7324 | 3.8927 | 4.1750 |
| (0, 0.167, 0.5) | −2.4236 | −2.3486 | −1.9583 | 3.7335 | 3.8926 | 4.1738 |
| (0.375, 0.167, 0.25) | −2.4163 | −2.3758 | −1.9780 | 3.7344 | 3.8306 | 4.0642 |
| (0.375, 0.167, 0.5) | −2.4195 | −2.3705 | −1.9780 | 3.7349 | 3.8284 | 4.0633 |
| (0.375, 0.167, 0) | −2.4165 | −2.3739 | −1.9777 | 3.7350 | 3.8304 | 4.0630 |
| (0.375, 0.167, −0.25) | −2.4192 | −2.3687 | −1.9776 | 3.7355 | 3.8281 | 4.0621 |
| (0.5, 0.333, 0.5) | −2.4256 | −2.4010 | −2.1132 | 3.7379 | 3.8761 | 4.0824 |
| (0.125, 0.167, 0) | −2.4253 | −2.3474 | −1.9624 | 3.7385 | 3.8902 | 4.1550 |
| (0.125, 0.167, 0.25) | −2.4203 | −2.3553 | −1.9613 | 3.7388 | 3.8914 | 4.1549 |
| (0.5, 0.333, 0.25) | −2.4249 | −2.4018 | −2.1125 | 3.7388 | 3.8770 | 4.0821 |
| (0.5, 0.333, −0.25) | −2.4268 | −2.4009 | −2.1123 | 3.7388 | 3.8770 | 4.0814 |
| (0.25, 0.167, 0.25) | −2.4180 | −2.3673 | −1.9681 | 3.7390 | 3.8661 | 4.1087 |
| (0.25, 0.167, 0) | −2.4216 | −2.3605 | −1.9684 | 3.7395 | 3.8648 | 4.1077 |
| (0.5, 0.5, 0.5) | −2.4345 | −2.4115 | −2.1919 | 3.7396 | 3.9090 | 4.1137 |
| (0.5, 0.333, 0) | −2.4260 | −2.4019 | −2.1117 | 3.7397 | 3.8778 | 4.0811 |
| (0.125, 0.167, −0.25) | −2.4279 | −2.3467 | −1.9607 | 3.7399 | 3.8878 | 4.1535 |
| (0.125, 0.167, 0.5) | −2.4231 | −2.3540 | −1.9595 | 3.7402 | 3.8891 | 4.1535 |
| (0.25, 0.167, 0.5) | −2.4223 | −2.3619 | −1.9673 | 3.7402 | 3.8631 | 4.1072 |
| (0.5, 0.5, 0.25) | −2.4351 | −2.4124 | −2.1907 | 3.7405 | 3.9099 | 4.1129 |
| (0.25, 0.167, −0.25) | −2.4252 | −2.3560 | −1.9676 | 3.7406 | 3.8618 | 4.1062 |
| (0.5, 0.5, 0) | −2.4355 | −2.4133 | −2.1895 | 3.7415 | 3.9107 | 4.1120 |
| (0.375, 0.333, 0.5) | −2.4259 | −2.3928 | −2.1052 | 3.7448 | 3.8934 | 4.1001 |
| (0.375, 0.333, 0.25) | −2.4266 | −2.3949 | −2.1048 | 3.7455 | 3.8944 | 4.1010 |
| (0.375, −0.333, 0.5) | −2.4292 | −2.3860 | −2.1156 | 3.7456 | 3.8601 | 4.0994 |
| (0.375, 0.333, −0.25) | −2.4317 | −2.3876 | −2.1044 | 3.7458 | 3.8930 | 4.0988 |
| (0.375, −0.333, 0.25) | −2.4322 | −2.3874 | −2.1157 | 3.7458 | 3.8617 | 4.0994 |
| (0.375, −0.333, −0.25) | −2.4246 | −2.3872 | −2.1155 | 3.7463 | 3.8606 | 4.0980 |
| (0.375, 0.333, 0) | −2.4323 | −2.3894 | −2.1041 | 3.7465 | 3.8940 | 4.0997 |
| (0.375, −0.333, 0) | −2.4273 | −2.3885 | −2.1156 | 3.7465 | 3.8622 | 4.0981 |
| (0.375, 0.5, 0.5) | −2.4322 | −2.3962 | −2.1917 | 3.7483 | 3.9078 | 4.1275 |
| (0.375, 0.5, 0.25) | −2.4405 | −2.3945 | −2.1906 | 3.7490 | 3.9088 | 4.1279 |
| (0.375, 0.5, −0.25) | −2.4326 | −2.3953 | −2.1910 | 3.7491 | 3.9079 | 4.1261 |
| (0.375, 0.5, 0) | −2.4405 | −2.3938 | −2.1899 | 3.7500 | 3.9090 | 4.1266 |
| (0.25, −0.333, 0.25) | −2.4349 | −2.3655 | −2.1125 | 3.7564 | 3.8628 | 4.1415 |
| (0.25, −0.333, 0) | −2.4281 | −2.3675 | −2.1132 | 3.7566 | 3.8628 | 4.1399 |
| (0.25, −0.333, 0.5) | −2.4310 | −2.3630 | −2.1116 | 3.7571 | 3.8611 | 4.1402 |
| (0.25, −0.333, −0.25) | −2.4247 | −2.3650 | −2.1123 | 3.7573 | 3.8610 | 4.1385 |
| (0.25, 0.333, 0.25) | −2.4285 | −2.3752 | −2.0976 | 3.7596 | 3.9054 | 4.1439 |
| (0.25, 0.333, 0.5) | −2.4256 | −2.3756 | −2.0967 | 3.7596 | 3.9043 | 4.1424 |
| (0.25, 0.333, 0) | −2.4376 | −2.3659 | −2.0978 | 3.7604 | 3.9038 | 4.1433 |
| (0.25, 0.333, −0.25) | −2.4356 | −2.3661 | −2.0970 | 3.7604 | 3.9026 | 4.1416 |
| (0.125, −0.333, 0) | −2.4298 | −2.3510 | −2.1064 | 3.7613 | 3.8821 | 4.1828 |
| (0.125, −0.333, 0.25) | −2.4339 | −2.3499 | −2.1046 | 3.7615 | 3.8825 | 4.1835 |
| (0.125, −0.333, −0.25) | −2.4261 | −2.3498 | −2.1049 | 3.7624 | 3.8812 | 4.1809 |
| (0.125, −0.333, 0.5) | −2.4303 | −2.3488 | −2.1032 | 3.7625 | 3.8814 | 4.1815 |
| (0, 0.333, 0) | −2.4337 | −2.3436 | −2.0997 | 3.7656 | 3.9009 | 4.2018 |
| (0, 0.333, 0.25) | −2.4279 | −2.3472 | −2.0980 | 3.7663 | 3.9013 | 4.2004 |
| (0, 0.333, −0.25) | −2.4334 | −2.3449 | −2.0972 | 3.7663 | 3.9008 | 4.2011 |
| (0, 0.333, 0.5) | −2.4273 | −2.3486 | −2.0955 | 3.7670 | 3.9012 | 4.1996 |
| (0.25, 0.5, 0.5) | −2.4281 | −2.3667 | −2.1919 | 3.7670 | 3.9051 | 4.1623 |
| (0.25, 0.5, 0.25) | −2.4388 | −2.3648 | −2.1919 | 3.7672 | 3.9060 | 4.1639 |
| (0.25, 0.5, −0.25) | −2.4302 | −2.3653 | −2.1921 | 3.7676 | 3.9045 | 4.1612 |
| (0.125, 0.333, 0.25) | −2.4289 | −2.3569 | −2.0950 | 3.7677 | 3.9089 | 4.1852 |
| (0.125, 0.333, 0) | −2.4375 | −2.3485 | −2.0963 | 3.7678 | 3.9073 | 4.1855 |
| (0.25, 0.5, 0) | −2.4407 | −2.3637 | −2.1923 | 3.7678 | 3.9052 | 4.1626 |
| (0.125, 0.333, 0.5) | −2.4252 | −2.3594 | −2.0927 | 3.7683 | 3.9080 | 4.1836 |
| (0.125, 0.333, −0.25) | −2.4348 | −2.3505 | −2.0942 | 3.7684 | 3.9064 | 4.1839 |
| (0.125, 0.5, 0.25) | −2.4342 | −2.3411 | −2.1942 | 3.7806 | 3.9056 | 4.2004 |
| (0.125, 0.5, 0) | −2.4373 | −2.3408 | −2.1952 | 3.7807 | 3.9046 | 4.2002 |
| (0.125, 0.5, 0.5) | −2.4249 | −2.3428 | −2.1929 | 3.7810 | 3.9052 | 4.1984 |
| (0.125, 0.5, −0.25) | −2.4283 | −2.3426 | −2.1940 | 3.7811 | 3.9042 | 4.1982 |
| (0, 0.5, 0) | −2.4355 | −2.3326 | −2.1967 | 3.7840 | 3.9059 | 4.2161 |
| (0, 0.5, 0.25) | −2.4299 | −2.3332 | −2.1951 | 3.7844 | 3.9063 | 4.2148 |
| (0, 0.5, 0.5) | −2.4238 | −2.3339 | −2.1936 | 3.7849 | 3.9068 | 4.2136 |

BoltzTraP2 returned −1.9013 eV for the valence band's top and 3.7104 eV for the conduction band's bottom. Their difference is a gap of 5.612 eV, against 5.603 eV in the run that relaxed the cell, which had rVV10 and other settings. A semilocal gap is too narrow, and a hybrid functional widens it by mixing in exact exchange. In separate runs in our DFT code, the dielectric-dependent hybrid of r²SCAN made this state's gap 4.458 eV wider than r²SCAN did, so for transport the two sides were moved that much further apart. That matters only for carriers that heat excites across it, and leaves the masses as they are.

A series can swing between its points, so 32 further k-points beside the edges were calculated and kept out of the fit:

| k | V1 calculated | V1 fitted | C1 calculated | C1 fitted |
| --- | --- | --- | --- | --- |
| (−0.005, 0.005, −0.018) | −1.9049 | −1.9049 | 3.7154 | 3.7154 |
| (0.014, −0.026, −0.013) | −1.9064 | −1.9064 | 3.7156 | 3.7156 |
| (−0.035, −0.016, 0.048) | −1.9055 | −1.9055 | 3.7159 | 3.7159 |
| (0.028, −0.068, 0.088) | −1.9149 | −1.9151 | 3.7172 | 3.7172 |
| (−0.005, 0.005, 0.232) | −1.9033 | −1.9033 | 3.7166 | 3.7167 |
| (0.014, −0.026, 0.237) | −1.9047 | −1.9047 | 3.7168 | 3.7168 |
| (−0.035, −0.016, 0.298) | −1.9031 | −1.9032 | 3.7177 | 3.7177 |
| (0.028, −0.068, 0.338) | −1.9124 | −1.9127 | 3.7190 | 3.7190 |
| (−0.005, 0.005, 0.482) | −1.9013 | −1.9014 | 3.7181 | 3.7182 |
| (0.014, −0.026, 0.487) | −1.9028 | −1.9029 | 3.7183 | 3.7183 |
| (−0.035, −0.016, −0.452) | −1.9022 | −1.9023 | 3.7184 | 3.7185 |
| (0.028, −0.068, −0.412) | −1.9118 | −1.9122 | 3.7195 | 3.7195 |
| (0.12, 0.005, −0.018) | −1.9074 | −1.9073 | 3.7148 | 3.7149 |
| (0.139, −0.026, −0.013) | −1.9102 | −1.9101 | 3.7127 | 3.7127 |
| (0.09, −0.016, 0.048) | −1.9071 | −1.9070 | 3.7141 | 3.7141 |
| (0.153, −0.068, 0.088) | −1.9201 | −1.9202 | 3.7119 | 3.7119 |
| (0.12, 0.005, 0.232) | −1.9063 | −1.9063 | 3.7155 | 3.7156 |
| (0.139, −0.026, 0.237) | −1.9092 | −1.9092 | 3.7135 | 3.7135 |
| (0.09, −0.016, 0.298) | −1.9051 | −1.9051 | 3.7156 | 3.7156 |
| (0.153, −0.068, 0.338) | −1.9184 | −1.9186 | 3.7136 | 3.7136 |
| (0.12, 0.005, 0.482) | −1.9047 | −1.9047 | 3.7173 | 3.7174 |
| (0.139, −0.026, 0.487) | −1.9077 | −1.9077 | 3.7153 | 3.7153 |
| (0.09, −0.016, −0.452) | −1.9039 | −1.9040 | 3.7169 | 3.7169 |
| (0.153, −0.068, −0.412) | −1.9178 | −1.9180 | 3.7145 | 3.7145 |
| (0.245, 0.005, −0.018) | −1.9148 | −1.9148 | 3.7136 | 3.7136 |
| (0.264, −0.026, −0.013) | −1.9184 | −1.9184 | 3.7112 | 3.7113 |
| (0.215, −0.016, 0.048) | −1.9138 | −1.9137 | 3.7118 | 3.7118 |
| (0.278, −0.068, 0.088) | −1.9292 | −1.9293 | 3.7107 | 3.7112 |
| (0.245, 0.005, 0.232) | −1.9147 | −1.9147 | 3.7139 | 3.7138 |
| (0.264, −0.026, 0.237) | −1.9184 | −1.9184 | 3.7116 | 3.7117 |
| (0.215, −0.016, 0.298) | −1.9129 | −1.9130 | 3.7130 | 3.7130 |
| (0.278, −0.068, 0.338) | −1.9285 | −1.9287 | 3.7120 | 3.7126 |

Over all the bands, weighted by how near each level is to its edge, the root mean square miss is 0.1 meV. The series overshoots the calculated edges by 3 meV at most.

### Valleys and band edges

A valley is a minimum of a band's distance from the gap. Minima with a barrier of under 15 meV between them count as one valley, which is placed at a point of symmetry if it holds one, and its depth is that of its lowest point. These lie within 0.3 eV of their edge. Copies are those that symmetry makes, less any that are joined in that way, and more copies or bands hold more carriers at the same energy.

| Carriers | k | Depth (eV) | Copies | Bands |
| --- | --- | --- | --- | --- |
| holes | (0, 0, 0.5) | 0.000 | 1 | 1 |
| electrons | (0, 0, 0) | 0.000 | 1 | 1 |
| electrons | (0.5, 0, 0.5) | 0.055 | 1 | 1 |

The highest valence band is 0.30 eV wide among the calculated points, and the lowest conduction band 0.07 eV.

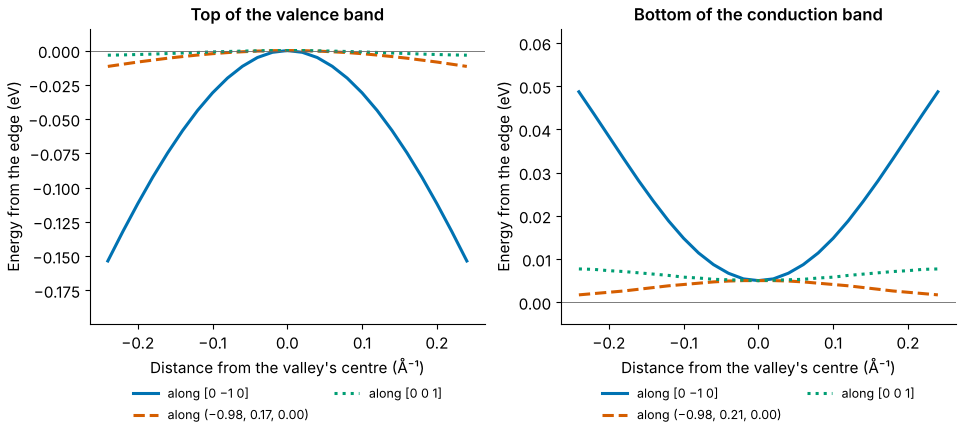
The interpolated bands of Y2Si3Se3F30 (F1) near each edge, in r²SCAN, along the three principal axes of that side's conductivity. Thick lines are the band at the edge, and thin ones any of the next three that come into view. The two panels have their own scales.

The band at the holes' edge, in eV from that edge, through k = (0, 0, 0.5):

| Distance (Å⁻¹) | Along [0 −1 0] | Along (−0.98, 0.17, 0.00) | Along [0 0 1] |
| --- | --- | --- | --- |
| −0.24 | −0.1536 | −0.0116 | −0.0034 |
| −0.22 | −0.1322 | −0.0100 | −0.0032 |
| −0.20 | −0.1118 | −0.0084 | −0.0029 |
| −0.18 | −0.0925 | −0.0070 | −0.0026 |
| −0.16 | −0.0747 | −0.0056 | −0.0022 |
| −0.14 | −0.0584 | −0.0044 | −0.0018 |
| −0.12 | −0.0437 | −0.0033 | −0.0014 |
| −0.10 | −0.0309 | −0.0023 | −0.0010 |
| −0.08 | −0.0201 | −0.0015 | −0.0007 |
| −0.06 | −0.0115 | −0.0009 | −0.0004 |
| −0.04 | −0.0051 | −0.0004 | −0.0002 |
| −0.02 | −0.0013 | −0.0001 | 0.0000 |
| 0.00 | 0.0000 | 0.0000 | 0.0000 |
| 0.02 | −0.0013 | −0.0001 | 0.0000 |
| 0.04 | −0.0051 | −0.0004 | −0.0002 |
| 0.06 | −0.0115 | −0.0009 | −0.0004 |
| 0.08 | −0.0201 | −0.0015 | −0.0007 |
| 0.10 | −0.0309 | −0.0023 | −0.0010 |
| 0.12 | −0.0437 | −0.0033 | −0.0014 |
| 0.14 | −0.0584 | −0.0044 | −0.0018 |
| 0.16 | −0.0747 | −0.0056 | −0.0022 |
| 0.18 | −0.0925 | −0.0070 | −0.0026 |
| 0.20 | −0.1118 | −0.0084 | −0.0029 |
| 0.22 | −0.1322 | −0.0100 | −0.0032 |
| 0.24 | −0.1536 | −0.0116 | −0.0034 |

Its rise is its mean move away from the gap at ±0.04 Å⁻¹, and a parabola has m/mₑ = 3.81 eV Å² × k² over that rise. These masses are the fitted series' at this one point, and the next section's average over all the warm carriers.

| Along | Rise (meV) | Mass (mₑ) |
| --- | --- | --- |
| [0 −1 0] | 5.10 | 1.2 |
| (−0.98, 0.17, 0.00) | 0.40 | 15 |
| [0 0 1] | 0.20 | flat |

The band at the electrons' edge, in eV from that edge, through k = (0, 0, 0):

| Distance (Å⁻¹) | Along [0 −1 0] | Along (−0.98, 0.21, 0.00) | Along [0 0 1] |
| --- | --- | --- | --- |
| −0.24 | 0.0487 | 0.0017 | 0.0077 |
| −0.22 | 0.0436 | 0.0020 | 0.0076 |
| −0.20 | 0.0384 | 0.0023 | 0.0073 |
| −0.18 | 0.0332 | 0.0026 | 0.0071 |
| −0.16 | 0.0281 | 0.0030 | 0.0068 |
| −0.14 | 0.0233 | 0.0034 | 0.0065 |
| −0.12 | 0.0188 | 0.0038 | 0.0062 |
| −0.10 | 0.0148 | 0.0041 | 0.0058 |
| −0.08 | 0.0114 | 0.0044 | 0.0056 |
| −0.06 | 0.0087 | 0.0047 | 0.0053 |
| −0.04 | 0.0067 | 0.0049 | 0.0052 |
| −0.02 | 0.0054 | 0.0050 | 0.0051 |
| 0.00 | 0.0050 | 0.0050 | 0.0050 |
| 0.02 | 0.0054 | 0.0050 | 0.0051 |
| 0.04 | 0.0067 | 0.0049 | 0.0052 |
| 0.06 | 0.0087 | 0.0047 | 0.0053 |
| 0.08 | 0.0114 | 0.0044 | 0.0056 |
| 0.10 | 0.0148 | 0.0041 | 0.0058 |
| 0.12 | 0.0188 | 0.0038 | 0.0062 |
| 0.14 | 0.0233 | 0.0034 | 0.0065 |
| 0.16 | 0.0281 | 0.0030 | 0.0068 |
| 0.18 | 0.0332 | 0.0026 | 0.0071 |
| 0.20 | 0.0384 | 0.0023 | 0.0073 |
| 0.22 | 0.0436 | 0.0020 | 0.0076 |
| 0.24 | 0.0487 | 0.0017 | 0.0077 |

Its rises and masses are found in the same way.

| Along | Rise (meV) | Mass (mₑ) |
| --- | --- | --- |
| [0 −1 0] | 1.70 | 3.6 |
| (−0.98, 0.21, 0.00) | −0.10 | flat |
| [0 0 1] | 0.20 | flat |

### Effective masses

The mass that counts for conduction averages over every valley and band that the carriers occupy. With one time τ between collisions, σ = ne²τ/m, so the calculated σ/τ and n give the tensor 1/m without any knowledge of τ.

For holes at 300 K, BoltzTraP2 returned these densities and conductivities, with σ/τ in 10¹⁶ S/(m s):

| Fermi level into the band (eV) | Holes per cm³ | xx | xy | xz | yy | yz | zz |
| --- | --- | --- | --- | --- | --- | --- | --- |
| −0.270 | 1.32×10¹⁶ | 0.0014 | 0.0048 | −0.0001 | 0.0278 | −0.0003 | 0.0000 |
| −0.250 | 2.86×10¹⁶ | 0.0030 | 0.0104 | −0.0001 | 0.0603 | −0.0007 | 0.0000 |
| −0.230 | 6.21×10¹⁶ | 0.0066 | 0.0226 | −0.0003 | 0.1307 | −0.0014 | 0.0001 |
| −0.210 | 1.35×10¹⁷ | 0.0143 | 0.0490 | −0.0006 | 0.2833 | −0.0031 | 0.0002 |
| −0.190 | 2.92×10¹⁷ | 0.0309 | 0.1062 | −0.0012 | 0.6141 | −0.0067 | 0.0004 |
| −0.170 | 6.32×10¹⁷ | 0.0669 | 0.2302 | −0.0027 | 1.3306 | −0.0144 | 0.0010 |
| −0.150 | 1.37×10¹⁸ | 0.1449 | 0.4985 | −0.0058 | 2.8819 | −0.0313 | 0.0021 |
| −0.130 | 2.96×10¹⁸ | 0.3134 | 1.0787 | −0.0125 | 6.2357 | −0.0676 | 0.0045 |
| −0.110 | 6.40×10¹⁸ | 0.6760 | 2.3296 | −0.0270 | 13.4651 | −0.1461 | 0.0096 |
| −0.090 | 1.38×10¹⁹ | 1.4502 | 5.0093 | −0.0581 | 28.9481 | −0.3140 | 0.0205 |
| −0.070 | 2.93×10¹⁹ | 3.0751 | 10.6745 | −0.1237 | 61.6593 | −0.6689 | 0.0429 |
| −0.050 | 6.14×10¹⁹ | 6.3675 | 22.3288 | −0.2583 | 128.8620 | −1.3980 | 0.0864 |

Between those rows, the 1.0×10¹⁷ holes per cm³ of a net doping of 10¹⁷ have this σ/τ, in the same unit:

```
    0.010588     0.036415    -0.000423
    0.036415     0.210517    -0.002284
   -0.000423    -0.002284     0.000152
```

Dividing by ne²/mₑ = 0.2818, also in that unit, gives 1/m in 1/mₑ:

```
    0.03757     0.12923    -0.00150
    0.12923     0.74706    -0.00810
   -0.00150    -0.00810     0.00054
```

Its principal masses are 1.3 along [0 1 0], over 30 along (0.98, −0.17, 0.00) and over 30 along [0 0 1]. The conductivity mass of grains side by side is their harmonic mean, 3.82 mₑ. The Fermi level lies 0.218 eV from the edge, inside the gap, where one parabolic band of free electrons would hold 5.53×10¹⁵ per cm³. The density-of-states mass is therefore (1.00×10¹⁷/5.53×10¹⁵)^(2/3) = 6.89 mₑ.

With four different tenths of the k-points left out of the fit, though never the two at the edges, the conductivity mass is 3.822, 3.827, 3.832 and 3.825. Its largest change, 0.011 mₑ, is taken as the error from the sampling.

For electrons at 300 K, BoltzTraP2 returned these densities and conductivities, with σ/τ in 10¹⁶ S/(m s):

| Fermi level into the band (eV) | Electrons per cm³ | xx | xy | xz | yy | yz | zz |
| --- | --- | --- | --- | --- | --- | --- | --- |
| −0.300 | 1.29×10¹⁶ | 0.0007 | 0.0007 | 0.0000 | 0.0037 | 0.0000 | 0.0000 |
| −0.280 | 2.80×10¹⁶ | 0.0016 | 0.0015 | 0.0000 | 0.0081 | −0.0001 | 0.0000 |
| −0.260 | 6.08×10¹⁶ | 0.0035 | 0.0032 | −0.0001 | 0.0175 | −0.0002 | 0.0001 |
| −0.240 | 1.32×10¹⁷ | 0.0075 | 0.0070 | −0.0001 | 0.0380 | −0.0004 | 0.0001 |
| −0.220 | 2.85×10¹⁷ | 0.0164 | 0.0151 | −0.0002 | 0.0823 | −0.0009 | 0.0003 |
| −0.200 | 6.19×10¹⁷ | 0.0354 | 0.0328 | −0.0005 | 0.1783 | −0.0019 | 0.0007 |
| −0.180 | 1.34×10¹⁸ | 0.0768 | 0.0710 | −0.0011 | 0.3864 | −0.0042 | 0.0015 |
| −0.160 | 2.90×10¹⁸ | 0.1664 | 0.1538 | −0.0024 | 0.8368 | −0.0091 | 0.0032 |
| −0.140 | 6.29×10¹⁸ | 0.3601 | 0.3327 | −0.0052 | 1.8103 | −0.0198 | 0.0068 |
| −0.120 | 1.36×10¹⁹ | 0.7783 | 0.7179 | −0.0112 | 3.9070 | −0.0427 | 0.0147 |
| −0.100 | 2.93×10¹⁹ | 1.6764 | 1.5407 | −0.0240 | 8.3895 | −0.0917 | 0.0314 |
| −0.080 | 6.27×10¹⁹ | 3.5848 | 3.2690 | −0.0509 | 17.8229 | −0.1947 | 0.0663 |

Between those rows, the 1.0×10¹⁷ electrons per cm³ of a net doping of 10¹⁷ have this σ/τ, in the same unit:

```
    0.005728     0.005299    -0.000082
    0.005299     0.028827    -0.000315
   -0.000082    -0.000315     0.000109
```

Dividing by ne²/mₑ = 0.2818, also in that unit, gives 1/m in 1/mₑ:

```
    0.02033     0.01881    -0.00029
    0.01881     0.10230    -0.00112
   -0.00029    -0.00112     0.00039
```

Its principal masses are 9.4 along [0 1 0], over 30 along (0.98, −0.21, 0.00) and over 30 along [0 0 1]. The conductivity mass of grains side by side is their harmonic mean, 24.4 mₑ. The Fermi level lies 0.247 eV from the edge, inside the gap, where one parabolic band of free electrons would hold 1.77×10¹⁵ per cm³. The density-of-states mass is therefore (1.00×10¹⁷/1.77×10¹⁵)^(2/3) = 14.7 mₑ.

With four different tenths of the k-points left out of the fit, though never the two at the edges, the conductivity mass is 24.50, 24.39, 24.54 and 24.65. Its largest change, 0.26 mₑ, is taken as the error from the sampling. BoltzTraP2's four fits and sums, for both carriers, took 9 s on 4 CPUs (Intel Xeon).

Hotter carriers reach further from the edge, where a band is no longer a parabola and other valleys begin:

| Carriers | T (K) | Lightest | Middle | Heaviest | Conductivity mass | Density-of-states mass |
| --- | --- | --- | --- | --- | --- | --- |
| holes | 300 | 1.30 | over 30 | over 30 | 3.82 | 6.89 |
| holes | 600 | 1.45 | over 30 | over 30 | 4.30 | 5.14 |
| holes | 900 | 1.69 | over 30 | over 30 | 5.03 | 4.25 |
| electrons | 300 | 9.40 | over 30 | over 30 | 24.4 | 14.7 |
| electrons | 600 | 15.0 | over 30 | over 30 | over 30 | 10.4 |
| electrons | 900 | 19.6 | over 30 | over 30 | over 30 | 8.32 |

### The undoped crystal

A band holds carriers as N = 2(m kT/2πħ²)^(3/2) levels at its edge would, with m the density-of-states mass above. Heat then excites nᵢ = √(N_c N_v) exp(−E_g/2kT) of each kind. The gap is 5.612 + 4.458 = 10.070 eV, with the correction from the dielectric-dependent hybrid of r²SCAN, and is kept at its value for atoms at rest. Hybrids differ in how much exact exchange they mix in, and so in the gap. In the calculation of this polymorph's optics, HSE06 widens it by 6.780 − 5.603 = 1.177 eV. That would multiply nᵢ at 300 K by exp((4.458 − 1.177) eV/2kT), which is about 3.6×10²⁷, and shows how uncertain nᵢ is.

| T (K) | N_c (per cm³) | N_v (per cm³) | E_g/2kT | nᵢ (per cm³) | Fermi level above the valence top (eV) |
| --- | --- | --- | --- | --- | --- |
| 300 | 1.42×10²¹ | 4.54×10²⁰ | 194.76 | 2.10×10⁻⁶⁴ | 5.020 |
| 600 | 2.39×10²¹ | 8.27×10²⁰ | 97.38 | 7.20×10⁻²² | 5.007 |
| 900 | 3.13×10²¹ | 1.14×10²¹ | 64.92 | 1.21×10⁻⁷ | 4.996 |

### Limits

A mass's error bar is its largest change when a tenth of the k-points is left out of the fit. That covers the sampling alone, and not the functional or the model. Spin–orbit coupling is left out of F1-1, though heavy elements make up much of a band edge in the run that relaxed the cell, so that side's mass is uncertain. No Boltzmann mobility is given for holes. The holes' conductivity mass is over 3 electron masses, so they would go only about an atomic spacing between collisions, and band transport doesn't describe them. No Boltzmann mobility is given for electrons. The electrons' conductivity mass is over 3 electron masses, so they would go only about an atomic spacing between collisions, and band transport doesn't describe them. Whether the crystal can be doped is a question for its defects.

## Thermoelectric transport in Y2Si3Se3F30 (F1)

The bands are VASP's, in r²SCAN, with a Hubbard U where the polymorph has one.

The values are those of state F1-1, which stands for the polymorph. The bands, and any rates of scattering, are those of the calculation of the carriers.

### From the bands alone

The Seebeck coefficient S is the mean entropy that a carrier takes with it, over its charge. It depends on how the time between collisions changes with energy, and not on its size, so with few carriers, all of one kind, the bands nearly settle it. Rigid bands are filled to each doping. Two simple models show how much it hangs on the scattering: one time for all carriers, and a rate in proportion to the density of states, as sound waves give. σ/τ is the conductivity for each second of that one time. A mean S is tr(σS)/tr σ, in which each direction counts by its conductivity, so off-diagonal terms can put it outside the three entries shown. The second model's rate can turn the sign of S, which is that model's doing and no prediction. Where heat excites about as many carriers as the doping gives, electrons and holes cancel in S, which then hangs on the gap and on the ratio of their times.

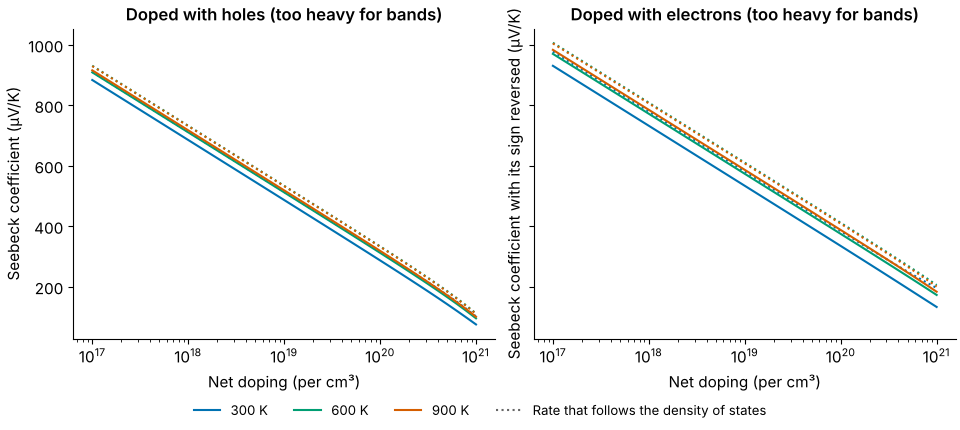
The Seebeck coefficient of Y2Si3Se3F30 (F1) from its bands alone, for grains side by side. Solid lines give every carrier the same time between collisions, and dotted ones a rate of scattering in proportion to the density of states. Where the carriers are too heavy for bands, the values are only formal.

With holes, which are too heavy for band transport, so that these are formal values, BoltzTraP2's sums give the following, with S in μV/K:

| T (K) | Net doping per cm³ | Fermi level into the band (eV) | S xx | S yy | S zz | Mean S | Mean S in the second model | σ/τ (S/(m s)) |
| --- | --- | --- | --- | --- | --- | --- | --- | --- |
| 300 | 10¹⁷ | −0.218 | +819 | +881 | +792 | +884 | +911 | 7.38×10¹⁴ |
| 300 | 3×10¹⁷ | −0.189 | +724 | +787 | +697 | +789 | +816 | 2.21×10¹⁵ |
| 300 | 10¹⁸ | −0.158 | +620 | +683 | +593 | +686 | +712 | 7.38×10¹⁵ |
| 300 | 3×10¹⁸ | −0.130 | +525 | +588 | +498 | +591 | +618 | 2.21×10¹⁶ |
| 300 | 10¹⁹ | −0.098 | +421 | +484 | +395 | +487 | +514 | 7.37×10¹⁶ |
| 300 | 3×10¹⁹ | −0.069 | +326 | +389 | +300 | +392 | +419 | 2.21×10¹⁷ |
| 300 | 10²⁰ | −0.036 | +220 | +285 | +195 | +287 | +315 | 7.32×10¹⁷ |
| 300 | 3×10²⁰ | −0.002 | +119 | +186 | +99 | +189 | +219 | 2.17×10¹⁸ |
| 300 | 10²¹ | +0.058 | +1 | +72 | +6 | +75 | +102 | 6.74×10¹⁸ |
| 600 | 10¹⁷ | −0.466 | +851 | +907 | +846 | +909 | +931 | 6.55×10¹⁴ |
| 600 | 3×10¹⁷ | −0.410 | +756 | +812 | +753 | +815 | +836 | 1.96×10¹⁵ |
| 600 | 10¹⁸ | −0.347 | +652 | +708 | +650 | +711 | +733 | 6.55×10¹⁵ |
| 600 | 3×10¹⁸ | −0.290 | +558 | +613 | +556 | +616 | +638 | 1.96×10¹⁶ |
| 600 | 10¹⁹ | −0.228 | +454 | +510 | +452 | +512 | +534 | 6.54×10¹⁶ |
| 600 | 3×10¹⁹ | −0.170 | +359 | +415 | +357 | +417 | +439 | 1.96×10¹⁷ |
| 600 | 10²⁰ | −0.106 | +253 | +309 | +254 | +312 | +334 | 6.49×10¹⁷ |
| 600 | 3×10²⁰ | −0.041 | +154 | +211 | +160 | +214 | +235 | 1.91×10¹⁸ |
| 600 | 10²¹ | +0.052 | +37 | +93 | +72 | +96 | +112 | 5.81×10¹⁸ |
| 900 | 10¹⁷ | −0.725 | +880 | +914 | +936 | +916 | +930 | 5.60×10¹⁴ |
| 900 | 3×10¹⁷ | −0.639 | +786 | +819 | +851 | +821 | +835 | 1.68×10¹⁵ |
| 900 | 10¹⁸ | −0.546 | +682 | +715 | +750 | +718 | +731 | 5.60×10¹⁵ |
| 900 | 3×10¹⁸ | −0.461 | +588 | +621 | +656 | +623 | +637 | 1.68×10¹⁶ |
| 900 | 10¹⁹ | −0.367 | +484 | +517 | +553 | +519 | +533 | 5.59×10¹⁶ |
| 900 | 3×10¹⁹ | −0.281 | +389 | +422 | +459 | +424 | +438 | 1.67×10¹⁷ |
| 900 | 10²⁰ | −0.185 | +285 | +317 | +360 | +319 | +332 | 5.53×10¹⁷ |
| 900 | 3×10²⁰ | −0.092 | +189 | +218 | +278 | +220 | +233 | 1.61×10¹⁸ |
| 900 | 10²¹ | +0.034 | +90 | +99 | +238 | +101 | +110 | 4.73×10¹⁸ |

With four different tenths of the k-points left out of the fit, the mean S at 300 K and 10¹⁹ holes per cm³ is +487.1, +487.3, +487.4 and +487.2.

With electrons, which are too heavy for band transport, so that these are formal values, BoltzTraP2's sums give the following, with S in μV/K:

| T (K) | Net doping per cm³ | Fermi level into the band (eV) | S xx | S yy | S zz | Mean S | Mean S in the second model | σ/τ (S/(m s)) |
| --- | --- | --- | --- | --- | --- | --- | --- | --- |
| 300 | 10¹⁷ | −0.247 | −994 | −927 | −889 | −931 | −978 | 1.16×10¹⁴ |
| 300 | 3×10¹⁷ | −0.219 | −900 | −833 | −795 | −836 | −883 | 3.47×10¹⁴ |
| 300 | 10¹⁸ | −0.188 | −796 | −729 | −691 | −732 | −780 | 1.16×10¹⁵ |
| 300 | 3×10¹⁸ | −0.159 | −701 | −634 | −596 | −638 | −685 | 3.46×10¹⁵ |
| 300 | 10¹⁹ | −0.128 | −597 | −530 | −492 | −534 | −581 | 1.15×10¹⁶ |
| 300 | 3×10¹⁹ | −0.099 | −503 | −435 | −398 | −439 | −487 | 3.45×10¹⁶ |
| 300 | 10²⁰ | −0.068 | −399 | −331 | −294 | −335 | −384 | 1.13×10¹⁷ |
| 300 | 3×10²⁰ | −0.037 | −304 | −235 | −198 | −239 | −291 | 3.26×10¹⁷ |
| 300 | 10²¹ | +0.002 | −197 | −128 | −95 | −133 | −196 | 9.37×10¹⁷ |
| 600 | 10¹⁷ | −0.521 | −1006 | −966 | −940 | −970 | −1007 | 7.98×10¹³ |
| 600 | 3×10¹⁷ | −0.465 | −912 | −871 | −846 | −876 | −913 | 2.39×10¹⁴ |
| 600 | 10¹⁸ | −0.402 | −809 | −767 | −742 | −772 | −809 | 7.98×10¹⁴ |
| 600 | 3×10¹⁸ | −0.345 | −714 | −673 | −647 | −677 | −714 | 2.39×10¹⁵ |
| 600 | 10¹⁹ | −0.283 | −610 | −569 | −543 | −574 | −610 | 7.97×10¹⁵ |
| 600 | 3×10¹⁹ | −0.226 | −515 | −474 | −449 | −479 | −516 | 2.39×10¹⁶ |
| 600 | 10²⁰ | −0.163 | −411 | −370 | −345 | −375 | −411 | 7.89×10¹⁶ |
| 600 | 3×10²⁰ | −0.103 | −314 | −274 | −250 | −279 | −315 | 2.32×10¹⁷ |
| 600 | 10²¹ | −0.031 | −203 | −167 | −144 | −173 | −206 | 7.16×10¹⁷ |
| 900 | 10¹⁷ | −0.803 | −1010 | −977 | −960 | −984 | −1005 | 6.43×10¹³ |
| 900 | 3×10¹⁷ | −0.718 | −916 | −882 | −865 | −889 | −910 | 1.93×10¹⁴ |
| 900 | 10¹⁸ | −0.624 | −812 | −778 | −761 | −785 | −806 | 6.43×10¹⁴ |
| 900 | 3×10¹⁸ | −0.539 | −717 | −684 | −667 | −691 | −712 | 1.93×10¹⁵ |
| 900 | 10¹⁹ | −0.445 | −613 | −580 | −563 | −587 | −608 | 6.42×10¹⁵ |
| 900 | 3×10¹⁹ | −0.360 | −519 | −485 | −468 | −492 | −513 | 1.92×10¹⁶ |
| 900 | 10²⁰ | −0.265 | −414 | −381 | −364 | −388 | −409 | 6.37×10¹⁶ |
| 900 | 3×10²⁰ | −0.177 | −318 | −285 | −268 | −292 | −312 | 1.88×10¹⁷ |
| 900 | 10²¹ | −0.072 | −208 | −176 | −161 | −183 | −201 | 5.88×10¹⁷ |

With four different tenths of the k-points left out of the fit, the mean S at 300 K and 10¹⁹ electrons per cm³ is −534.1, −533.9, −534.4 and −534.6.

### Limits

The error bar on a Seebeck coefficient from the bands alone is its largest change when a tenth of the k-points is left out of the fit. That covers the sampling alone, and not the functional or the model. Spin–orbit coupling is left out of F1-1, though heavy elements make up much of a band edge in the run that relaxed the cell, so that side's mass is uncertain. No power factor is given for holes. The holes' conductivity mass is over 3 electron masses, so they would go only about an atomic spacing between collisions, and band transport doesn't describe them. No power factor is given for electrons. The electrons' conductivity mass is over 3 electron masses, so they would go only about an atomic spacing between collisions, and band transport doesn't describe them. The holes are so heavy that they may hop, and the Seebeck coefficient of a band then doesn't apply. The electrons are so heavy that they may hop, and the Seebeck coefficient of a band then doesn't apply. The bands are taken as rigid, and as they are at 0 K. Whether the crystal can be doped so far, or survives these temperatures, isn't decided here.
